# Simulated properties of AgB3PbF12, polymorph F3

The nominal charges in AgB3PbF12 are Ag +1, B +3, Pb +2 and F -1. A structure search gave the polymorphs and their orderings their names. “The learned potential” is the interatomic potential of that search. Our DFT code, like VASP, is a plane-wave DFT code. These logs supplement a report on the compound, whose other calculations supply the inputs that aren't derived here.

S6, one ordering of polymorph F3, as relaxed in r²SCAN+rVV10 with no U, in fractional coordinates:
P-1; a 5.058, b 8.538, c 10.090, α 74.2, β 88.1, γ 88.1
Ag 2i 0.271 0.275 0.625
B 2i 0.267 0.276 0.966
B 2i 0.240 0.996 0.368
B 2i 0.759 0.494 0.690
Pb 2i 0.730 0.267 0.237
F 2i 0.714 0.130 0.513
F 2i 0.001 0.026 0.689
F 2i 0.452 0.999 0.274
F 2i 0.920 0.777 0.926
F 2i 0.478 0.740 0.978
F 2i 0.004 0.549 0.625
F 2i 0.550 0.565 0.600
F 2i 0.278 0.448 0.193
F 2i 0.752 0.328 0.720
F 2i 0.224 0.148 0.398
F 2i 0.215 0.442 0.899
F 2i 0.253 0.184 0.873
Ag has 10 F at 2.41–2.87 Å (uncounted ones from 2.93); B has 4 F at 1.37–1.43 Å; Pb has 9 F at 2.46–2.78 Å.
By those neighbours, the Ag polyhedra share corners and edges with one another and form chains; no two B share an anion; no two Pb share an anion. All the bonds between cations and anions together form a three-dimensional network.

A calculation below may use another cell or other axes, or relax the structure again.

## Charges and bonding of AgB3PbF12 in polymorph F3

Values are for ordering S6 (P-1) alone. It stands for 100% of this polymorph's weight at 300 K, which includes any orderings that have no DFT of their own.

Bader's analysis divides space at the surfaces across which the electron density has no gradient, so that each nucleus has a basin. The basins were found in the density of all electrons, rebuilt from the projector-augmented waves, with the weights of Yu and Trinkle in critic2. The smooth valence density was then added up in them, since a grid can't resolve the cusps at the nuclei.

The cell has 34 atoms, and these vectors in Å, which fix the axes x, y and z and all fractional coordinates: a₁ = (5.0575, -0.0060, -0.0423); a₂ = (0.2895, 8.5138, -0.5724); a₃ = (0.4100, 3.3795, 9.4980). The density is that of r²SCAN+rVV10 in VASP at 600 eV, on a 5×3×3 mesh of k-points, and is tabulated on a grid of 80×128×150 points.

```
       N       E                     dE             d eps       ncg     rms          rms(c)
DAV:   1    -0.355897223539E+03   -0.35590E+03   -0.67941E+00 10004   0.197E+01    0.181E+00
DAV:   2    -0.355890630010E+03    0.65935E-02   -0.57595E-01 12516   0.572E+00    0.107E+00
DAV:   3    -0.355885165461E+03    0.54645E-02   -0.13892E-01 11932   0.219E+00    0.489E-01
DAV:   4    -0.355883219121E+03    0.19463E-02   -0.11650E-02 11364   0.844E-01    0.288E-01
DAV:   5    -0.355882573261E+03    0.64586E-03   -0.64526E-03 11420   0.578E-01    0.681E-02
DAV:   6    -0.355882557713E+03    0.15548E-04   -0.63921E-04 12084   0.201E-01    0.436E-02
DAV:   7    -0.355882540974E+03    0.16739E-04   -0.33197E-04 11740   0.123E-01    0.221E-02
DAV:   8    -0.355882549648E+03   -0.86746E-05   -0.49155E-05  7828   0.677E-02
   1 F= -.35588255E+03 E0= -.35588255E+03  d E =-.105778E-14
```

This is critic2's table, with the atoms in order of atomic number. Volumes are in bohr³, each of 0.14818 Å³. The last column has the valence electrons in each basin, and the columns cp, ncp and mult, which label the sites, aren't used. Nor are Pop and Lap, the sums of the whole density and its Laplacian, which the cusps spoil.

```
* Integrated atomic properties
# Integrable properties 1 to 4
# Id   cp   ncp   Name  Z   mult     Volume            Pop             Lap          electrons
  1    1    1      B    5   --   6.99234349E+00  2.48030589E+00 -5.38233444E-01  4.89450127E-01
  2    2    1      B    5   --   6.99234349E+00  2.48030589E+00 -5.38233444E-01  4.89450127E-01
  3    3    2      B    5   --   6.91687881E+00  2.48523999E+00 -2.95435485E-02  4.95182007E-01
  4    4    2      B    5   --   6.91687881E+00  2.48523999E+00 -2.95435485E-02  4.95182007E-01
  5    5    3      B    5   --   6.96547436E+00  2.48660596E+00  2.25608874E-01  4.97832266E-01
  6    6    3      B    5   --   6.96547436E+00  2.48660596E+00  2.25608874E-01  4.97832266E-01
  7    7    4      F    9   --   8.83402753E+01  9.89178681E+00 -7.41052658E-02  7.84791718E+00
  8    8    5      F    9   --   8.98706343E+01  9.81350855E+00  1.69108592E-02  7.83998734E+00
  9    9    6      F    9   --   9.47528658E+01  9.98023096E+00 -1.56028266E-01  7.83618482E+00
  10   10   6      F    9   --   9.47528658E+01  9.98023096E+00 -1.56028266E-01  7.83618482E+00
  11   11   7      F    9   --   1.03968230E+02  9.79447715E+00 -1.23053454E-02  7.83899939E+00
  12   12   8      F    9   --   1.07229640E+02  9.80824153E+00  6.97330030E-02  7.83706750E+00
  13   13   8      F    9   --   1.07229640E+02  9.80824153E+00  6.97330030E-02  7.83706750E+00
  14   14   7      F    9   --   1.03968230E+02  9.79447715E+00 -1.23053454E-02  7.83899939E+00
  15   15   9      F    9   --   8.63856586E+01  9.82437399E+00  2.05055397E-02  7.84673834E+00
  16   16   10     F    9   --   8.12616862E+01  9.86966259E+00 -3.24438764E-01  7.83707452E+00
  17   17   10     F    9   --   8.12616862E+01  9.86966259E+00 -3.24438764E-01  7.83707452E+00
  18   18   11     F    9   --   8.84882427E+01  9.84926610E+00 -3.97522109E-01  7.84552540E+00
  19   19   11     F    9   --   8.84882427E+01  9.84926610E+00 -3.97522109E-01  7.84552540E+00
  20   20   12     F    9   --   1.01055817E+02  1.00114038E+01  3.06828821E-02  7.84112365E+00
  21   21   13     F    9   --   8.43989571E+01  9.86675597E+00 -9.39252895E-02  7.85395146E+00
  22   22   9      F    9   --   8.63856586E+01  9.82437399E+00  2.05055397E-02  7.84673834E+00
  23   23   14     F    9   --   9.27293921E+01  9.83030648E+00  2.38945687E-01  7.84399908E+00
  24   24   15     F    9   --   1.17005782E+02  9.82606496E+00 -7.43439987E-02  7.83057454E+00
  25   25   14     F    9   --   9.27293921E+01  9.83030648E+00  2.38945687E-01  7.84399908E+00
  26   26   15     F    9   --   1.17005782E+02  9.82606496E+00 -7.43439987E-02  7.83057454E+00
  27   27   12     F    9   --   1.01055817E+02  1.00114038E+01  3.06828821E-02  7.84112365E+00
  28   28   4      F    9   --   8.83402753E+01  9.89178681E+00 -7.41052658E-02  7.84791718E+00
  29   29   13     F    9   --   8.43989571E+01  9.86675597E+00 -9.39252895E-02  7.85395146E+00
  30   30   5      F    9   --   8.98706343E+01  9.81350855E+00  1.69108592E-02  7.83998734E+00
  31   31   16     Ag   47  --   1.23927600E+02  4.52459672E+01  1.10153983E+00  1.81420609E+01
  32   32   16     Ag   47  --   1.23927600E+02  4.52459672E+01  1.10153983E+00  1.81420609E+01
  33   33   17     Pb   82  --   1.33063090E+02  7.47991943E+01 -3.48064604E-03  1.42763325E+01
  34   34   17     Pb   82  --   1.33063090E+02  7.47991943E+01 -3.48064604E-03  1.42763325E+01
------------------------------------------------------------------------------------------------
  Sum                            2.82670514E+03  4.91726785E+02 -9.81638382E-13  2.56000002E+02
```

critic2 took 4.2 s, reading the grids included, with 16 threads (Intel(R) Xeon(R) Processor).

The basins hold 256.000 of the cell's 256 valence electrons, and fill 418.87 of its 418.87 Å³. An atom's charge is the valence count that the calculation gives it, less the electrons N in its basin. Its radius is that of a sphere of the basin's volume.

| Site | Atoms | Fractional position | Valence | N | Charge (e) | Volume (Å³) | Radius (Å) |
| --- | --- | --- | --- | --- | --- | --- | --- |
| Ag | 2 | 0.271 0.275 0.625 | 19 | 18.142 | +0.858 | 18.36 | 1.64 |
| B1 | 2 | 0.267 0.276 0.966 | 3 | 0.489 | +2.510 | 1.04 | 0.63 |
| B2 | 2 | 0.240 0.996 0.368 | 3 | 0.495 | +2.505 | 1.02 | 0.63 |
| B3 | 2 | 0.759 0.494 0.690 | 3 | 0.498 | +2.502 | 1.03 | 0.63 |
| Pb | 2 | 0.730 0.267 0.237 | 16 | 14.276 | +1.724 | 19.72 | 1.68 |
| F1 | 2 | 0.714 0.130 0.513 | 7 | 7.848 | -0.848 | 13.09 | 1.46 |
| F2 | 2 | 0.001 0.026 0.689 | 7 | 7.840 | -0.840 | 13.32 | 1.47 |
| F3 | 2 | 0.452 0.999 0.274 | 7 | 7.836 | -0.836 | 14.04 | 1.50 |
| F4 | 2 | 0.920 0.777 0.926 | 7 | 7.839 | -0.839 | 15.41 | 1.54 |
| F5 | 2 | 0.478 0.740 0.978 | 7 | 7.837 | -0.837 | 15.89 | 1.56 |
| F6 | 2 | 0.004 0.549 0.625 | 7 | 7.847 | -0.847 | 12.80 | 1.45 |
| F7 | 2 | 0.550 0.565 0.600 | 7 | 7.837 | -0.837 | 12.04 | 1.42 |
| F8 | 2 | 0.278 0.448 0.193 | 7 | 7.846 | -0.846 | 13.11 | 1.46 |
| F9 | 2 | 0.752 0.328 0.720 | 7 | 7.841 | -0.841 | 14.97 | 1.53 |
| F10 | 2 | 0.224 0.148 0.398 | 7 | 7.854 | -0.854 | 12.51 | 1.44 |
| F11 | 2 | 0.215 0.442 0.899 | 7 | 7.844 | -0.844 | 13.74 | 1.49 |
| F12 | 2 | 0.253 0.184 0.873 | 7 | 7.831 | -0.831 | 17.34 | 1.61 |

For an error bar the charges were found again in r²SCAN with lighter settings: 500 eV, a 2×1×1 mesh, a grid of 60×108×120 points and no rVV10.

```
* Integrated atomic properties
# Integrable properties 1 to 4
# Id   cp   ncp   Name  Z   mult     Volume            Pop             Lap          electrons
  1    1    1      B    5   --   7.13796019E+00  2.51902187E+00  1.56470597E-01  5.00757939E-01
  2    2    1      B    5   --   7.13796019E+00  2.51902187E+00  1.56470597E-01  5.00757939E-01
  3    3    2      B    5   --   7.05003503E+00  2.48784359E+00  9.45795268E-02  5.06096235E-01
  4    4    2      B    5   --   7.05003503E+00  2.48784359E+00  9.45795268E-02  5.06096235E-01
  5    5    3      B    5   --   7.13242736E+00  2.49107465E+00  2.07392775E-01  5.09488285E-01
  6    6    3      B    5   --   7.13242736E+00  2.49107465E+00  2.07392775E-01  5.09488285E-01
  7    7    4      F    9   --   8.83653063E+01  9.84733579E+00 -2.92439537E-01  7.84545897E+00
  8    8    5      F    9   --   8.94968964E+01  9.84356217E+00 -1.30494562E-02  7.83559347E+00
  9    9    6      F    9   --   9.44937572E+01  1.02775262E+01  1.79722392E-01  7.83190297E+00
  10   10   6      F    9   --   9.44937572E+01  1.02775262E+01  1.79722392E-01  7.83190297E+00
  11   11   7      F    9   --   1.02711956E+02  1.00865740E+01  5.63466602E-01  7.83533828E+00
  12   12   8      F    9   --   1.06304683E+02  9.75047716E+00  1.62607540E-01  7.83211634E+00
  13   13   8      F    9   --   1.06304683E+02  9.75047716E+00  1.62607540E-01  7.83211634E+00
  14   14   7      F    9   --   1.02711956E+02  1.00865740E+01  5.63466602E-01  7.83533828E+00
  15   15   9      F    9   --   8.61716903E+01  9.86192896E+00  5.13410163E-02  7.84162496E+00
  16   16   10     F    9   --   8.10519245E+01  1.06007113E+01  3.09489936E-01  7.83299268E+00
  17   17   10     F    9   --   8.10519245E+01  1.06007113E+01  3.09489936E-01  7.83299268E+00
  18   18   11     F    9   --   8.82256518E+01  9.77126216E+00  7.22887359E-02  7.84201089E+00
  19   19   11     F    9   --   8.82256518E+01  9.77126216E+00  7.22887360E-02  7.84201089E+00
  20   20   12     F    9   --   1.01814242E+02  9.77742460E+00 -1.80013606E-01  7.83879256E+00
  21   21   13     F    9   --   8.44416250E+01  9.76811484E+00  3.16452008E-01  7.85208894E+00
  22   22   9      F    9   --   8.61716903E+01  9.86192896E+00  5.13410163E-02  7.84162496E+00
  23   23   14     F    9   --   9.31384963E+01  9.97359769E+00 -2.38375858E-01  7.84455441E+00
  24   24   15     F    9   --   1.17452963E+02  9.99112065E+00 -1.19279822E+00  7.82877041E+00
  25   25   14     F    9   --   9.31384963E+01  9.97359769E+00 -2.38375858E-01  7.84455441E+00
  26   26   15     F    9   --   1.17452963E+02  9.99112065E+00 -1.19279822E+00  7.82877041E+00
  27   27   12     F    9   --   1.01814242E+02  9.77742460E+00 -1.80013606E-01  7.83879256E+00
  28   28   4      F    9   --   8.83653063E+01  9.84733579E+00 -2.92439537E-01  7.84545897E+00
  29   29   13     F    9   --   8.44416250E+01  9.76811484E+00  3.16452008E-01  7.85208894E+00
  30   30   5      F    9   --   8.94968964E+01  9.84356217E+00 -1.30494562E-02  7.83559347E+00
  31   31   16     Ag   47  --   1.24292007E+02  4.48922558E+01 -6.04779726E-02  1.81458407E+01
  32   32   16     Ag   47  --   1.24292007E+02  4.48922558E+01 -6.04779726E-02  1.81458407E+01
  33   33   17     Pb   82  --   1.33400496E+02  7.48700887E+01 -4.48382386E-03  1.42762498E+01
  34   34   17     Pb   82  --   1.33400496E+02  7.48700887E+01 -4.48382389E-03  1.42762498E+01
  35    --   --    ??   --  --   1.77608962E-01  9.20179339E-05 -2.50271060E-01  9.39562886E-05
  36    --   --    ??   --  --   1.77608962E-01  9.20179339E-05 -2.50271060E-01  9.39562886E-05
  37    --   --    ??   --  --   1.76833563E-01  8.45888180E-05  6.84112339E-02  8.66710114E-05
  38    --   --    ??   --  --   1.76833563E-01  8.45888180E-05  6.84112339E-02  8.66710114E-05
  39    --   --    ??   --  --   6.32017259E-01  2.63807727E-04  9.93743356E-02  2.71506188E-04
------------------------------------------------------------------------------------------------
  Sum                            2.82670514E+03  4.93620458E+02 -8.11628542E-13  2.55999988E+02
```

critic2 took 1.6 s, reading the grids included, with 16 threads (Intel(R) Xeon(R) Processor).

Then they were found with those settings in the hybrid HSE06.

```
       N       E                     dE             d eps       ncg     rms          rms(c)
DAV:   1    -0.223206567444E+03   -0.22321E+03   -0.65664E+00   780   0.182E+01    0.218E+00
DAV:   2    -0.223170268595E+03    0.36299E-01   -0.23558E-01   840   0.299E+00    0.163E+00
DAV:   3    -0.223121071422E+03    0.49197E-01   -0.64904E-02   930   0.204E+00    0.106E+00
DAV:   4    -0.223102668961E+03    0.18402E-01   -0.26010E-02   840   0.116E+00    0.676E-01
DAV:   5    -0.223096033321E+03    0.66356E-02   -0.89999E-03   780   0.659E-01    0.439E-01
DAV:   6    -0.223093476498E+03    0.25568E-02   -0.29992E-03   660   0.385E-01    0.294E-01
DAV:   7    -0.223092445094E+03    0.10314E-02   -0.13086E-03   660   0.243E-01    0.198E-01
DAV:   8    -0.223092014708E+03    0.43039E-03   -0.56181E-04   540   0.158E-01    0.138E-01
DAV:   9    -0.223091832009E+03    0.18270E-03   -0.33060E-04   480   0.121E-01    0.989E-02
DAV:  10    -0.223091748732E+03    0.83277E-04   -0.19130E-04   480   0.101E-01    0.707E-02
DAV:  11    -0.223091713888E+03    0.34844E-04   -0.15715E-04   480   0.737E-02    0.510E-02
DAV:  12    -0.223091700376E+03    0.13512E-04   -0.10923E-04   480   0.698E-02    0.382E-02
DAV:  13    -0.223091693455E+03    0.69206E-05   -0.64204E-05   480   0.554E-02    0.280E-02
DAV:  14    -0.223091689817E+03    0.36381E-05   -0.36595E-05   480   0.442E-02
   1 F= -.22309169E+03 E0= -.22309169E+03  d E =-.335716E-27
```

```
* Integrated atomic properties
# Integrable properties 1 to 4
# Id   cp   ncp   Name  Z   mult     Volume            Pop             Lap          electrons
  1    1    1      B    5   --   7.34055971E+00  2.53675560E+00  1.78422503E-01  5.18315757E-01
  2    2    1      B    5   --   7.34055770E+00  2.53675540E+00  1.78422162E-01  5.18315544E-01
  3    3    2      B    5   --   7.24515947E+00  2.50559150E+00  9.64485972E-02  5.23725175E-01
  4    4    2      B    5   --   7.24516103E+00  2.50559164E+00  9.64489914E-02  5.23725249E-01
  5    5    3      B    5   --   7.32856333E+00  2.50870371E+00  1.96901423E-01  5.27013794E-01
  6    6    3      B    5   --   7.32856406E+00  2.50870382E+00  1.96901231E-01  5.27013785E-01
  7    7    4      F    9   --   8.86301697E+01  9.84700596E+00 -4.00203661E-01  7.84579009E+00
  8    8    5      F    9   --   8.95717503E+01  9.84371477E+00 -7.70973947E-03  7.83584788E+00
  9    9    6      F    9   --   9.47029333E+01  1.02782286E+01  1.84959906E-01  7.83264124E+00
  10   10   6      F    9   --   9.47029341E+01  1.02782286E+01  1.84959882E-01  7.83264123E+00
  11   11   7      F    9   --   1.02842166E+02  1.00870583E+01  5.96638933E-01  7.83494155E+00
  12   12   8      F    9   --   1.06502824E+02  9.75108605E+00  1.79193057E-01  7.83165248E+00
  13   13   8      F    9   --   1.06502823E+02  9.75108605E+00  1.79192891E-01  7.83165245E+00
  14   14   7      F    9   --   1.02842162E+02  1.00870583E+01  5.96638444E-01  7.83494151E+00
  15   15   9      F    9   --   8.64540794E+01  9.86286439E+00  4.66643915E-02  7.84318531E+00
  16   16   10     F    9   --   8.12498271E+01  1.06019457E+01  2.88892999E-01  7.83507687E+00
  17   17   10     F    9   --   8.12498284E+01  1.06019457E+01  2.88892920E-01  7.83507682E+00
  18   18   11     F    9   --   8.84291886E+01  9.77146060E+00  5.41053188E-02  7.84203986E+00
  19   19   11     F    9   --   8.84291882E+01  9.77146057E+00  5.41061988E-02  7.84203976E+00
  20   20   12     F    9   --   1.02025457E+02  9.77622627E+00 -1.51305093E-01  7.83785474E+00
  21   21   13     F    9   --   8.46784002E+01  9.76807455E+00  3.91270295E-01  7.85252435E+00
  22   22   9      F    9   --   8.64540765E+01  9.86286431E+00  4.66635020E-02  7.84318530E+00
  23   23   14     F    9   --   9.33551059E+01  9.97334119E+00 -2.81626972E-01  7.84386678E+00
  24   24   15     F    9   --   1.17528848E+02  9.99011031E+00 -1.19414026E+00  7.82675215E+00
  25   25   14     F    9   --   9.33551093E+01  9.97334137E+00 -2.81626091E-01  7.84386686E+00
  26   26   15     F    9   --   1.17528854E+02  9.99011036E+00 -1.19414060E+00  7.82675224E+00
  27   27   12     F    9   --   1.02025455E+02  9.77622618E+00 -1.51304341E-01  7.83785478E+00
  28   28   4      F    9   --   8.86301721E+01  9.84700600E+00 -4.00203708E-01  7.84579015E+00
  29   29   13     F    9   --   8.46783990E+01  9.76807455E+00  3.91267001E-01  7.85252427E+00
  30   30   5      F    9   --   8.95717530E+01  9.84371478E+00 -7.70998600E-03  7.83584792E+00
  31   31   16     Ag   47  --   1.23358427E+02  4.48735715E+01 -1.34014520E-01  1.81284787E+01
  32   32   16     Ag   47  --   1.23358427E+02  4.48735716E+01 -1.34013534E-01  1.81284788E+01
  33   33   17     Pb   82  --   1.31441562E+02  7.48338672E+01  9.18540718E-02  1.42399980E+01
  34   34   17     Pb   82  --   1.31441558E+02  7.48338671E+01  9.18535357E-02  1.42399980E+01
  35    --   --    ??   --  --   1.78989769E-01  8.67804028E-05 -2.52106023E-01  8.63099512E-05
  36    --   --    ??   --  --   1.78989686E-01  8.67803665E-05 -2.52105932E-01  8.63098843E-05
  37    --   --    ??   --  --   1.73181697E-01  7.86172873E-05  6.70333633E-02  7.80653818E-05
  38    --   --    ??   --  --   1.73181685E-01  7.86172792E-05  6.70333184E-02  7.80653980E-05
  39    --   --    ??   --  --   6.30752225E-01  2.52278899E-04  9.74455323E-02  2.50139889E-04
------------------------------------------------------------------------------------------------
  Sum                            2.82670514E+03  4.93619796E+02 -2.03184691E-12  2.55999988E+02
```

The error bar is the root of the sum of the squares of the two changes in each element's mean. It covers the settings and the choice between these two functionals, and not the choice of how to divide space.

| Element | First run (e) | Lighter settings (e) | HSE06 (e) | ± |
| --- | --- | --- | --- | --- |
| Ag | +0.858 | +0.854 | +0.872 | 0.018 |
| B | +2.506 | +2.495 | +2.477 | 0.021 |
| Pb | +1.724 | +1.724 | +1.760 | 0.036 |
| F | -0.842 | -0.838 | -0.839 | 0.003 |

Hirshfeld's rule divides space otherwise. It shares the density at each point among the atoms in proportion to their free, neutral densities, and usually gives smaller charges. Here it was applied to the smooth valence density of the first run.

```
* Integrated atomic properties
# Integrable properties 1 to 4
# Id   cp   ncp   Name  Z   mult     Volume            Pop             Lap          electrons
  1    1    1      B    5   --   9.78576252E+01  4.71313058E+00  7.12409239E+00  2.74499305E+00
  2    2    1      B    5   --   9.78576252E+01  4.71313058E+00  7.12409239E+00  2.74499305E+00
  3    3    2      B    5   --   7.41598603E+01  4.73244780E+00  7.06944661E+00  2.76473508E+00
  4    4    2      B    5   --   7.41598603E+01  4.73244780E+00  7.06944661E+00  2.76473508E+00
  5    5    3      B    5   --   7.15474249E+01  4.73838929E+00  7.04737312E+00  2.77193521E+00
  6    6    3      B    5   --   7.15474249E+01  4.73838929E+00  7.04737312E+00  2.77193521E+00
  7    7    4      F    9   --   6.21362347E+01  9.20504340E+00 -2.38991166E+00  7.15517827E+00
  8    8    5      F    9   --   6.35106632E+01  9.12117708E+00 -2.38238512E+00  7.14183754E+00
  9    9    6      F    9   --   6.67443767E+01  9.29268975E+00 -2.38010815E+00  7.14281348E+00
  10   10   6      F    9   --   6.67443767E+01  9.29268975E+00 -2.38010815E+00  7.14281348E+00
  11   11   7      F    9   --   7.01054604E+01  9.11134372E+00 -2.40573473E+00  7.14970737E+00
  12   12   8      F    9   --   7.27808959E+01  9.12495929E+00 -2.37257102E+00  7.14756918E+00
  13   13   8      F    9   --   7.27808959E+01  9.12495929E+00 -2.37257102E+00  7.14756918E+00
  14   14   7      F    9   --   7.01054604E+01  9.11134372E+00 -2.40573473E+00  7.14970737E+00
  15   15   9      F    9   --   6.11812294E+01  9.13561468E+00 -2.37806346E+00  7.15252566E+00
  16   16   10     F    9   --   5.80842004E+01  9.18584196E+00 -2.39830644E+00  7.14810726E+00
  17   17   10     F    9   --   5.80842004E+01  9.18584196E+00 -2.39830644E+00  7.14810726E+00
  18   18   11     F    9   --   6.33673288E+01  9.16310382E+00 -2.34701808E+00  7.15342259E+00
  19   19   11     F    9   --   6.33673288E+01  9.16310382E+00 -2.34701808E+00  7.15342259E+00
  20   20   12     F    9   --   7.07847325E+01  9.32783683E+00 -2.27239895E+00  7.15121597E+00
  21   21   13     F    9   --   5.95935103E+01  9.17827011E+00 -2.37675845E+00  7.15987427E+00
  22   22   9      F    9   --   6.11812294E+01  9.13561468E+00 -2.37806346E+00  7.15252566E+00
  23   23   14     F    9   --   6.41163831E+01  9.14797430E+00 -2.41632695E+00  7.15568700E+00
  24   24   15     F    9   --   7.97898782E+01  9.15492770E+00 -2.21437983E+00  7.15297613E+00
  25   25   14     F    9   --   6.41163831E+01  9.14797430E+00 -2.41632695E+00  7.15568700E+00
  26   26   15     F    9   --   7.97898782E+01  9.15492770E+00 -2.21437983E+00  7.15297613E+00
  27   27   12     F    9   --   7.07847325E+01  9.32783683E+00 -2.27239895E+00  7.15121597E+00
  28   28   4      F    9   --   6.21362347E+01  9.20504340E+00 -2.38991166E+00  7.15517827E+00
  29   29   13     F    9   --   5.95935103E+01  9.17827011E+00 -2.37675845E+00  7.15987427E+00
  30   30   5      F    9   --   6.35106632E+01  9.12117708E+00 -2.38238512E+00  7.14183754E+00
  31   31   16     Ag   47  --   1.63258386E+02  4.57241158E+01  2.28365492E+00  1.86196982E+01
  32   32   16     Ag   47  --   1.63258386E+02  4.57241158E+01  2.28365492E+00  1.86196982E+01
  33   33   17     Pb   82  --   2.14334379E+02  7.58065262E+01  4.80939581E+00  1.52877249E+01
  34   34   17     Pb   82  --   2.14334379E+02  7.58065262E+01  4.80939581E+00  1.52877249E+01
------------------------------------------------------------------------------------------------
  Sum                            2.82670514E+03  4.91726785E+02 -9.16600129E-11  2.56000002E+02
```

critic2 took 7.5 s, reading the grids included, with 16 threads (Intel(R) Xeon(R) Processor).

| Element | Valence | Mean N | Hirshfeld charge (e) | Bader charge (e) |
| --- | --- | --- | --- | --- |
| Ag | 19 | 18.620 | +0.380 | +0.858 |
| B | 3 | 2.761 | +0.239 | +2.506 |
| Pb | 16 | 15.288 | +0.712 | +1.724 |
| F | 7 | 7.151 | -0.151 | -0.842 |

The nominal charges are oxidation states that were assumed with the composition, and not calculated, so they need not be this structure's. Against them the mean Bader charges are Ag +0.86 for +1 (86%), B +2.51 for +3 (84%), Pb +1.72 for +2 (86%) and F -0.84 for -1 (84%).

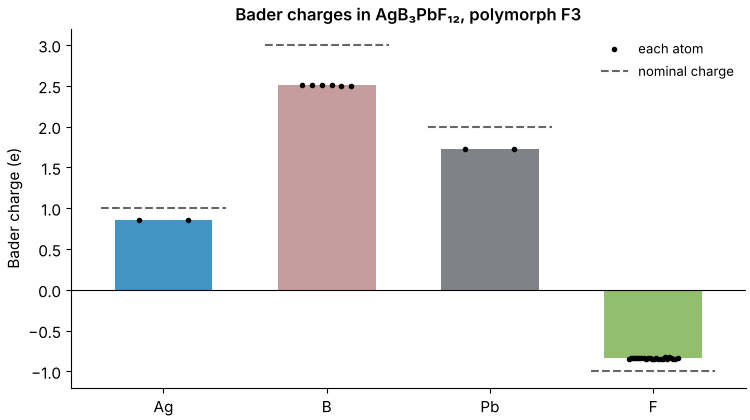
The Bader charge of each atom (dots) and each element's mean (bars), with the assumed nominal charges (dashed).

Neighbours are pairs with no third atom in the sphere that they span, and within 1.2 times either atom's nearest distance, with each distance scaled by the two covalent radii. A contact with under a fifth of the density of the densest one between the same elements is left out, as is one whose line dips twice. Along each pair's straight line the density of all electrons was interpolated, and its least value found. That lies close to the bond critical point of an unbent bond. It is low where closed shells touch, and higher where electrons are shared. Its place divides the distance into two radii.

| Pair | Distance (Å) | In the cell | Least density (e/Å³) | First radius (Å) | Second radius (Å) |
| --- | --- | --- | --- | --- | --- |
| B1–F12 | 1.374 | 2 | 1.244 | 0.45 | 0.92 |
| B3–F9 | 1.375 | 2 | 1.248 | 0.45 | 0.92 |
| B2–F1 | 1.395 | 2 | 1.160 | 0.46 | 0.93 |
| B3–F8 | 1.400 | 2 | 1.155 | 0.46 | 0.94 |
| B2–F2 | 1.403 | 2 | 1.140 | 0.46 | 0.94 |
| B2–F10 | 1.405 | 2 | 1.135 | 0.46 | 0.94 |
| B2–F3 | 1.405 | 2 | 1.139 | 0.46 | 0.94 |
| B1–F4 | 1.410 | 2 | 1.100 | 0.47 | 0.94 |
| B1–F5 | 1.411 | 2 | 1.104 | 0.47 | 0.95 |
| B1–F11 | 1.412 | 2 | 1.093 | 0.47 | 0.95 |
| B3–F6 | 1.414 | 2 | 1.105 | 0.47 | 0.95 |
| B3–F7 | 1.425 | 2 | 1.069 | 0.47 | 0.95 |
| Pb–F5 | 2.461 | 2 | 0.261 | 1.33 | 1.13 |
| Pb–F4 | 2.469 | 2 | 0.251 | 1.33 | 1.14 |
| Pb–F11 | 2.514 | 2 | 0.224 | 1.36 | 1.16 |
| Pb–F3 | 2.654 | 2 | 0.176 | 1.43 | 1.22 |
| Pb–F8 | 2.695 | 2 | 0.162 | 1.46 | 1.24 |
| Pb–F1 | 2.711 | 2 | 0.146 | 1.49 | 1.22 |
| Pb–F2 | 2.735 | 2 | 0.147 | 1.48 | 1.26 |
| Pb–F6 | 2.766 | 2 | 0.138 | 1.49 | 1.27 |
| Pb–F7 | 2.785 | 2 | 0.134 | 1.50 | 1.28 |
| Ag–F12 | 2.410 | 2 | 0.237 | 1.28 | 1.13 |
| Ag–F7 | 2.470 | 2 | 0.209 | 1.31 | 1.16 |
| Ag–F2 | 2.487 | 2 | 0.197 | 1.32 | 1.17 |
| Ag–F3 | 2.655 | 2 | 0.138 | 1.41 | 1.25 |
| Ag–F6 | 2.668 | 2 | 0.137 | 1.41 | 1.25 |
| Ag–F9 | 2.736 | 2 | 0.117 | 1.45 | 1.29 |
| Ag–F10 | 2.813 | 2 | 0.093 | 1.52 | 1.29 |
| Ag–F9 | 2.828 | 2 | 0.095 | 1.50 | 1.33 |
| Ag–F7 | 2.843 | 2 | 0.093 | 1.51 | 1.34 |
| Ag–F1 | 2.869 | 2 | 0.088 | 1.52 | 1.35 |

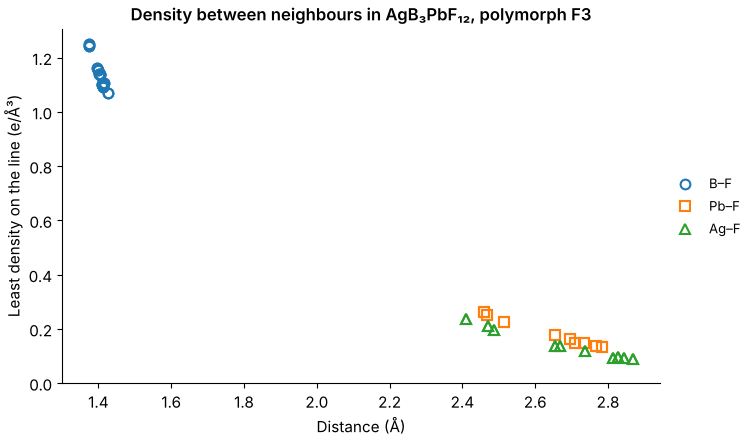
The least electron density on the straight line between each pair of neighbours, against their distance.

This is the density in e/Å³ along the densest contact of each pair of elements, against the share of the way from the first atom to the second.

| Share | B–F, 1.37 Å | Pb–F, 2.46 Å | Ag–F, 2.41 Å |
| --- | --- | --- | --- |
| 0.15 | 11.7 | 33.1 | 19.4 |
| 0.20 | 4.04 | 14.6 | 12.3 |
| 0.25 | 1.85 | 6.74 | 6.35 |
| 0.30 | 1.3 | 3.06 | 2.97 |
| 0.35 | 1.26 | 1.46 | 1.39 |
| 0.40 | 1.41 | 0.75 | 0.686 |
| 0.45 | 1.66 | 0.429 | 0.374 |
| 0.50 | 2.03 | 0.291 | 0.254 |
| 0.55 | 2.54 | 0.263 | 0.244 |
| 0.60 | 3.27 | 0.33 | 0.326 |
| 0.65 | 4.3 | 0.523 | 0.54 |
| 0.70 | 5.73 | 0.955 | 1.01 |
| 0.75 | 7.6 | 1.85 | 1.97 |
| 0.80 | 9.89 | 3.64 | 3.86 |
| 0.85 | 13.9 | 6.93 | 7.28 |

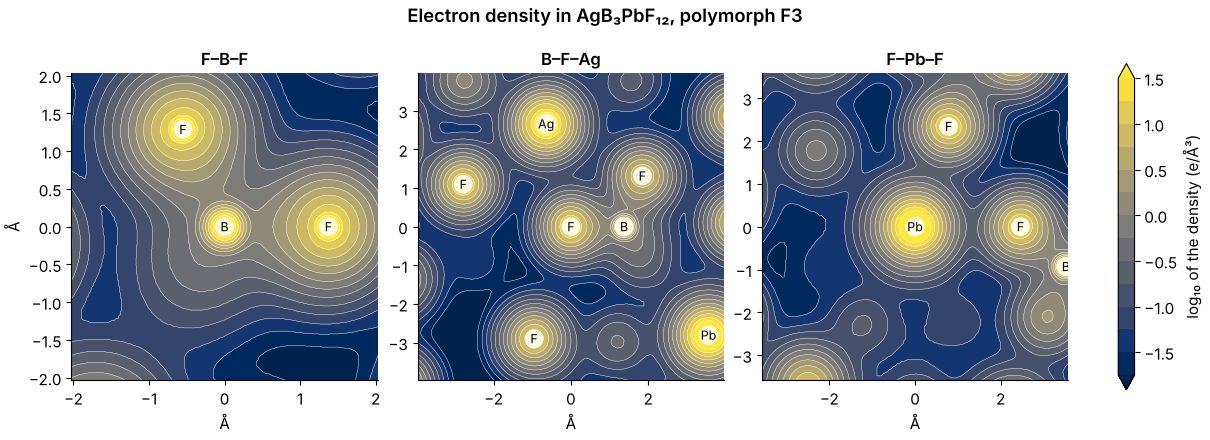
The density of all electrons in planes through F–B–F, B–F–Ag and F–Pb–F, with contours a quarter of a decade apart. Atoms within 0.35 Å of a plane are labelled.

The electron localisation function, ELF, is near 1 where electrons pair, 0.5 in a uniform gas, and near 0 between closed shells. It was found from the smooth valence orbitals on a grid of 30×54×60 points, so it is only qualitative near a nucleus, and means nothing inside the cores. These are its values along the same lines.

| Share | B–F | Pb–F | Ag–F |
| --- | --- | --- | --- |
| 0.25 | 0.37 | 0.15 | 0.61 |
| 0.30 | 0.59 | 0.23 | 0.54 |
| 0.35 | 0.73 | 0.34 | 0.41 |
| 0.40 | 0.81 | 0.38 | 0.25 |
| 0.45 | 0.84 | 0.25 | 0.12 |
| 0.50 | 0.86 | 0.11 | 0.06 |
| 0.55 | 0.85 | 0.09 | 0.05 |
| 0.60 | 0.84 | 0.22 | 0.23 |
| 0.65 | 0.81 | 0.50 | 0.54 |
| 0.70 | 0.76 | 0.74 | 0.77 |
| 0.75 | 0.68 | 0.83 | 0.85 |

| Pair | Mean ELF where the density is least |
| --- | --- |
| B–F | 0.64 |
| Pb–F | 0.06 |
| Ag–F | 0.03 |

Only the outer shell of B counts in this ELF, which raises it beside that element even where a bond is ionic. A high value there doesn't show covalent bonding.

Its maxima above 0.6 that lie over 0.45 Å from every nucleus mark bonding pairs, lone pairs, or the closed outer shell of an anion or a cation. One this close to a heavy atom can lie inside its core. In a void with almost no density the function is unreliable. Those over 0.5 Å beyond the nearest atom's covalent radius aren't listed. This is the highest beside each site.

| Nearest site | ELF | Fractional position | Distance (Å) | Next nearest | Its distance (Å) |
| --- | --- | --- | --- | --- | --- |
| F5 | 0.86 | 0.400 0.741 0.017 | 0.54 | B1 | 1.69 |
| F12 | 0.86 | 0.167 0.148 0.883 | 0.53 | B1 | 1.64 |
| F9 | 0.86 | 0.800 0.296 0.767 | 0.54 | B3 | 1.67 |
| F8 | 0.86 | 0.700 0.500 0.850 | 0.54 | B3 | 1.64 |
| F7 | 0.86 | 0.500 0.519 0.583 | 0.55 | B3 | 1.70 |
| F3 | 0.86 | 0.567 0.981 0.783 | 0.57 | B2 | 1.76 |
| F4 | 0.86 | 0.033 0.167 0.067 | 0.57 | B1 | 1.67 |
| F2 | 0.86 | 0.000 0.056 0.733 | 0.57 | B2 | 1.75 |
| F1 | 0.86 | 0.233 0.815 0.483 | 0.55 | B2 | 1.66 |
| F6 | 0.86 | 0.000 0.574 0.567 | 0.57 | B3 | 1.73 |
| F11 | 0.86 | 0.133 0.444 0.867 | 0.53 | B1 | 1.65 |
| F10 | 0.86 | 0.800 0.852 0.550 | 0.54 | B2 | 1.72 |
| B3 | 0.85 | 0.267 0.481 0.250 | 0.70 | F8 | 0.71 |
| Ag | 0.62 | 0.767 0.778 0.383 | 0.52 | F2 | 2.03 |

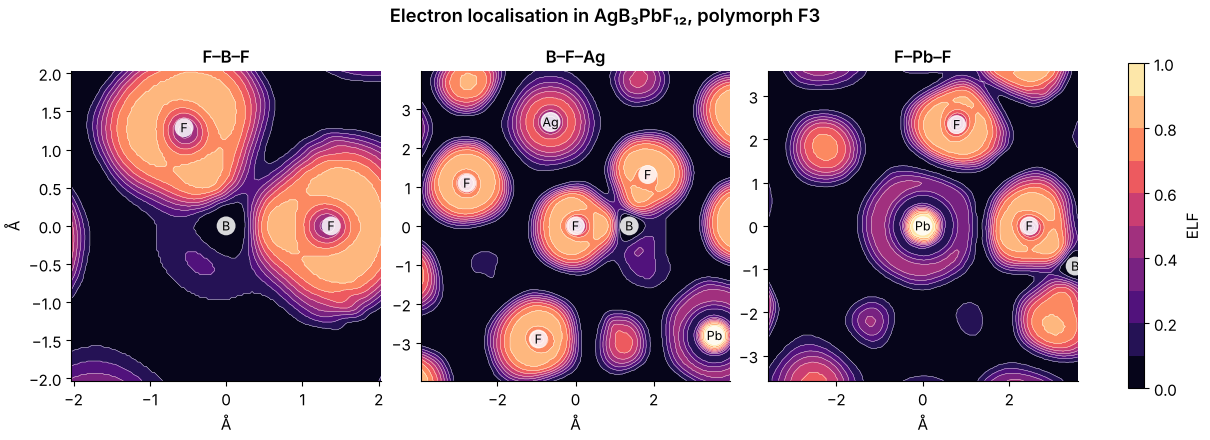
The electron localisation function of the valence electrons in planes through F–B–F, B–F–Ag and F–Pb–F. Atoms within 0.35 Å of a plane are labelled, and values inside their cores mean nothing. Any specks or ragged edges where the density is low are numerical noise.

VASP averages an electron's electrostatic energy in the smooth density over a small sphere round each nucleus. Between atoms of one element, a lower energy tends to bind the core electrons more tightly. It isn't a core level, which also feels exchange and correlation, and the true shape of the atom's own shells inside its sphere. So calculated core levels can split by more or less. These are VASP's values in eV, with the atoms in order of atomic number.

```
 average (electrostatic) potential at core
       1 -33.4631       2 -33.4631       3 -33.7680       4 -33.7680       5 -33.6880
       6 -33.6880       7-121.7098       8-121.7668       9-121.7225      10-121.7225
      11-121.4966      12-121.4744      13-121.4744      14-121.4966      15-121.7885
      16-121.8328      17-121.8328      18-121.5896      19-121.5896      20-121.3898
      21-121.6715      22-121.7885      23-121.4815      24-121.0966      25-121.4815
      26-121.0966      27-121.3898      28-121.7098      29-121.6715      30-121.7668
      31 -95.7688      32 -95.7688      33 -60.2134      34 -60.2134
```

| Site | Energy at the core (eV) | Below the element's mean (eV) | Madelung potential of the Bader charges (V) | Of the nominal charges (V) |
| --- | --- | --- | --- | --- |
| Ag | -95.769 | 0.00 | -8.82 | -10.29 |
| B1 | -33.463 | -0.18 | -31.94 | -38.21 |
| B2 | -33.768 | +0.13 | -30.44 | -36.22 |
| B3 | -33.688 | +0.05 | -30.32 | -36.16 |
| Pb | -60.213 | 0.00 | -14.31 | -16.69 |
| F1 | -121.710 | +0.12 | +14.61 | +17.48 |
| F2 | -121.767 | +0.18 | +13.53 | +16.20 |
| F3 | -121.722 | +0.14 | +13.34 | +15.97 |
| F4 | -121.497 | -0.09 | +13.00 | +15.42 |
| F5 | -121.474 | -0.11 | +12.83 | +15.23 |
| F6 | -121.788 | +0.20 | +14.22 | +16.99 |
| F7 | -121.833 | +0.25 | +13.96 | +16.77 |
| F8 | -121.590 | 0.00 | +14.25 | +16.98 |
| F9 | -121.390 | -0.20 | +13.74 | +16.46 |
| F10 | -121.671 | +0.09 | +14.91 | +17.77 |
| F11 | -121.481 | -0.10 | +13.74 | +16.29 |
| F12 | -121.097 | -0.49 | +12.22 | +14.60 |

The Madelung potentials are Ewald sums over point charges at the other nuclei. A higher one binds electrons more tightly, but it leaves out the atom's own charge and the shapes of its neighbours, so it need not follow small shifts. Their energy, E = ½ Σ qV, is -11.85 eV per atom with the Bader charges and -16.81 with the nominal ones.

## Powder patterns and thermal motion of polymorph F3

DFT here is VASP in r²SCAN+rVV10.

The phonons here are calculated in the learned interatomic potential that was used for the structure search.

A powder pattern is how a laboratory would recognise the phase. The lines' places follow from the cell by Bragg's law, λ = 2d sin θ, and their strengths from the structure factor F = Σ f·exp(−2π² g·U·g)·exp(2πi g·r), summed over the atoms. Here g is the reciprocal vector of length 1/d, r an atom's place, U its tensor of mean square displacements, and f its scattering strength. For X-rays f starts at the atomic number and falls with sin θ/λ, and for neutrons it's a fixed length, which doesn't grow with the atomic number. Both come from standard tables for neutral, natural atoms. The wavelength is set to λ = 1.5406 Å (copper Kα₁) throughout.

Polymorph F3's values are those of ordering S6 (P-1, 34 atoms) alone. It stands for 100% of the weight at 300 K, which is its own and that of any other orderings that weren't calculated and are assigned to it. It is periodic, so disorder among the sites isn't included.

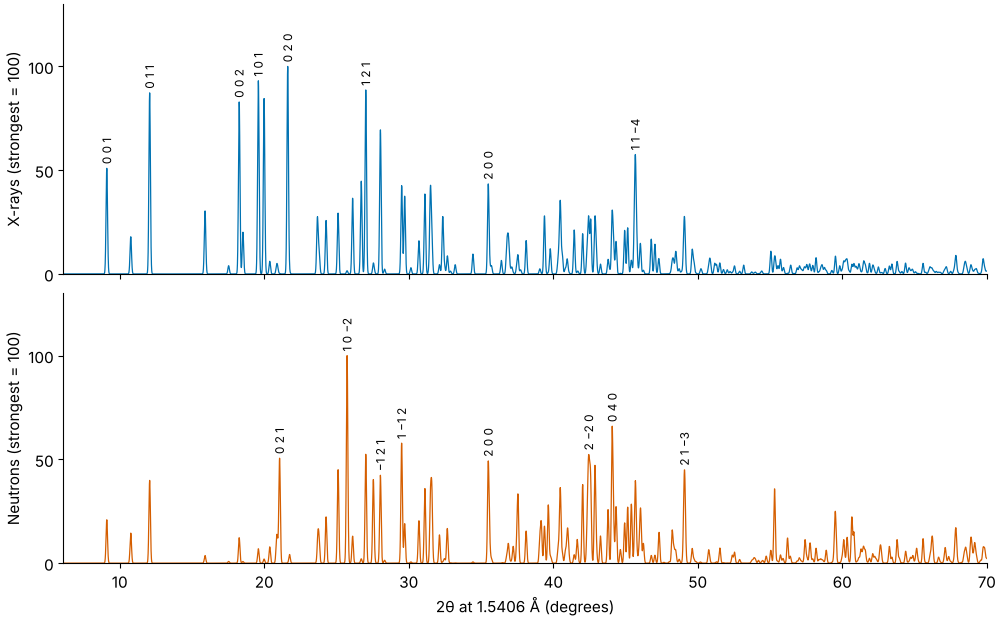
The calculated powder pattern of F3, for X-rays (top) and neutrons (bottom). Lines are given a full width of 0.12°, and some strong peaks are labelled, in the conventional cell of F3, by the reflection that adds the most at their top.

### Polymorph F3

DFT's static cell, in P-1, has a = 5.058, b = 8.538 and c = 10.090 Å, with α = 74.2°, β = 88.1° and γ = 88.1°. No thermal expansion could be calculated for it, so that cell is used, and a warm sample's lines would shift.

#### Thermal motion

An atom of mass m has U = Σ E·e·e*/(m·ω²), averaged over the mesh's wave vectors and summed over the branches, where E is a mode's energy with its zero-point part and e the atom's part of its eigenvector. These come from the learned potential's harmonic phonons, on a mesh of 12×6×6. A finite mesh misses a little of the longest waves' motion. At 300 K the distinct sites have the following, in Å², with B = 8π²U for the mean.

| Element and Wyckoff letter | x | y | z | Least U | Middle | Greatest | Mean U | B |
| --- | --- | --- | --- | --- | --- | --- | --- | --- |
| B i | 0.2675 | 0.2759 | 0.9657 | 0.0170 | 0.0209 | 0.0357 | 0.0245 | 1.94 |
| B i | 0.2397 | 0.9959 | 0.3683 | 0.0146 | 0.0175 | 0.0367 | 0.0229 | 1.81 |
| B i | 0.7594 | 0.4944 | 0.6902 | 0.0173 | 0.0226 | 0.0292 | 0.0230 | 1.82 |
| F i | 0.7144 | 0.1304 | 0.5132 | 0.0191 | 0.0415 | 0.0658 | 0.0422 | 3.33 |
| F i | 0.0011 | 0.0259 | 0.6889 | 0.0180 | 0.0282 | 0.0549 | 0.0337 | 2.66 |
| F i | 0.4519 | 0.9995 | 0.2743 | 0.0202 | 0.0354 | 0.0580 | 0.0379 | 2.99 |
| F i | 0.9199 | 0.7771 | 0.9261 | 0.0185 | 0.0298 | 0.0644 | 0.0375 | 2.96 |
| F i | 0.4779 | 0.7396 | 0.9784 | 0.0184 | 0.0366 | 0.0622 | 0.0391 | 3.09 |
| F i | 0.0039 | 0.5494 | 0.6251 | 0.0182 | 0.0386 | 0.0471 | 0.0346 | 2.73 |
| F i | 0.5504 | 0.5653 | 0.6000 | 0.0221 | 0.0370 | 0.0488 | 0.0360 | 2.84 |
| F i | 0.2782 | 0.4479 | 0.1931 | 0.0210 | 0.0297 | 0.0553 | 0.0353 | 2.79 |
| F i | 0.7520 | 0.3276 | 0.7195 | 0.0213 | 0.0414 | 0.0675 | 0.0434 | 3.43 |
| F i | 0.2240 | 0.1477 | 0.3976 | 0.0223 | 0.0338 | 0.0613 | 0.0391 | 3.09 |
| F i | 0.2149 | 0.4418 | 0.8995 | 0.0172 | 0.0324 | 0.0995 | 0.0497 | 3.92 |
| F i | 0.2527 | 0.1844 | 0.8733 | 0.0283 | 0.0603 | 0.0931 | 0.0605 | 4.78 |
| Ag i | 0.2711 | 0.2747 | 0.6252 | 0.0245 | 0.0294 | 0.0431 | 0.0323 | 2.55 |
| Pb i | 0.7300 | 0.2670 | 0.2371 | 0.0155 | 0.0178 | 0.0328 | 0.0220 | 1.74 |

| T (K) | Mean U of B | Mean U of F | Mean U of Ag | Mean U of Pb |
| --- | --- | --- | --- | --- |
| 0 | 0.0038 | 0.0060 | 0.0029 | 0.0017 |
| 100 | 0.0091 | 0.0150 | 0.0111 | 0.0075 |
| 200 | 0.0162 | 0.0277 | 0.0217 | 0.0147 |
| 300 | 0.0235 | 0.0408 | 0.0323 | 0.0220 |
| 400 | 0.0308 | 0.0540 | 0.0430 | 0.0293 |
| 600 | 0.0456 | 0.0805 | 0.0645 | 0.0440 |
| 900 | 0.0680 | 0.1205 | 0.0967 | 0.0659 |

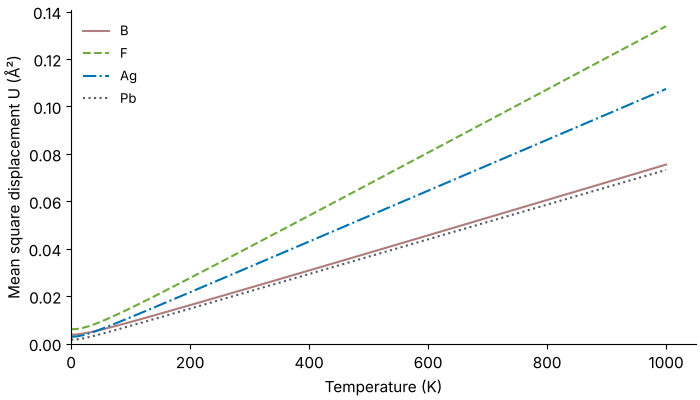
The harmonic mean square displacement along one direction in F3, averaged over directions and over each element's atoms. What remains at 0 K is zero-point motion.

#### The strongest X-ray line, worked through

For 0 2 0, d = 4.1063 Å, so 2θ = 21.62° and sin θ/λ = 0.1218 per Å. Each element's sum is over its atoms in the calculated cell of 34, and holds their phases and thermal factors.

| Element | f (electrons) | Sum, real part | Imaginary part |
| --- | --- | --- | --- |
| B | 3.73 | 2.067 | 0.000 |
| F | 8.00 | 2.849 | 0.000 |
| Ag | 42.79 | −1.850 | 0.000 |
| Pb | 75.96 | −1.906 | 0.000 |

Adding f times each sum gives |F| = 193.4 electrons. The line's strength is |F|² times the number of equivalent reflections, 2, times the Lorentz and polarisation factor (1 + cos²2θ)/(sin²θ·cos θ) = 53.9. Neutrons have the same form without the factor 1 + cos²2θ.

#### Lines

From 2θ = 3.1° to 70°, 298 distinct reflections reach 1% of the strongest for X-rays or for neutrons. These are the 150 strongest. Reflections that overlap are listed apart.

| h k l | d (Å) | 2θ (°) | Equivalents | X-ray F (electrons) | X-ray strength (strongest = 100) | Neutron F (fm) | Neutron strength (strongest = 100) |
| --- | --- | --- | --- | --- | --- | --- | --- |
| 0 0 1 | 9.7057 | 9.10 | 2 | 57.2 | 50.9 | 10.6 | 39.8 |
| 0 1 0 | 8.2127 | 10.76 | 2 | 40.1 | 17.9 | 10.5 | 27.6 |
| 0 1 1 | 7.3264 | 12.07 | 2 | 99.5 | 87.3 | 19.5 | 76.0 |
| 0 1 −1 | 5.5681 | 15.90 | 2 | 77.7 | 30.4 | 7.8 | 7.0 |
| 0 0 2 | 4.8528 | 18.27 | 2 | 147.9 | 82.9 | 16.2 | 23.4 |
| 0 1 2 | 4.7855 | 18.53 | 2 | 73.9 | 20.1 | 4.2 | 1.5 |
| 1 0 1 | 4.5274 | 19.59 | 2 | 168.6 | 93.2 | 13.1 | 13.2 |
| 1 0 −1 | 4.4384 | 19.99 | 2 | 163.9 | 84.5 | 7.1 | 3.8 |
| 1 1 0 | 4.3536 | 20.38 | 2 | 45.0 | 6.1 | 14.5 | 15.0 |
| 1 −1 0 | 4.2558 | 20.86 | 2 | 35.7 | 3.7 | 16.9 | 19.6 |
| 1 1 1 | 4.2419 | 20.93 | 2 | 30.5 | 2.7 | 13.9 | 13.1 |
| 0 2 1 | 4.2146 | 21.06 | 2 | 7.8 | 0.2 | 37.8 | 96.1 |
| 0 2 0 | 4.1063 | 21.62 | 2 | 193.4 | 100.0 | 1.8 | 0.2 |
| −1 1 1 | 4.0824 | 21.75 | 2 | 17.4 | 0.8 | 11.2 | 8.0 |
| 0 1 −2 | 3.7552 | 23.67 | 2 | 104.0 | 23.9 | 6.4 | 2.2 |
| 1 1 −1 | 3.7483 | 23.72 | 2 | 43.8 | 4.2 | 21.1 | 23.7 |
| 1 −1 1 | 3.7358 | 23.80 | 2 | 67.7 | 10.0 | 18.2 | 17.5 |
| 0 2 2 | 3.6632 | 24.28 | 2 | 110.8 | 25.8 | 28.9 | 42.5 |
| 1 1 2 | 3.5439 | 25.11 | 2 | 122.2 | 29.2 | 21.0 | 21.1 |
| 1 0 2 | 3.5434 | 25.11 | 2 | 7.0 | 0.1 | 36.8 | 64.8 |
| 0 2 −1 | 3.4597 | 25.73 | 2 | 25.8 | 1.2 | 45.8 | 95.5 |
| 1 0 −2 | 3.4586 | 25.74 | 2 | 12.8 | 0.3 | 45.8 | 95.8 |
| −1 1 2 | 3.4094 | 26.12 | 2 | 142.4 | 36.5 | 23.6 | 24.8 |
| 0 1 3 | 3.3346 | 26.71 | 2 | 161.5 | 44.7 | 9.7 | 4.0 |
| 1 2 1 | 3.2966 | 27.03 | 2 | 230.2 | 88.7 | 49.1 | 100.0 |
| 0 0 3 | 3.2352 | 27.55 | 2 | 55.0 | 4.9 | 43.4 | 75.4 |
| −1 2 1 | 3.1799 | 28.04 | 2 | 211.8 | 69.5 | 45.7 | 80.8 |
| 1 2 2 | 3.0254 | 29.50 | 2 | 78.8 | 8.6 | 34.5 | 42.0 |
| 1 −1 2 | 3.0244 | 29.51 | 2 | 156.6 | 34.0 | 44.2 | 68.7 |
| 1 1 −2 | 3.0039 | 29.72 | 2 | 165.6 | 37.5 | 32.3 | 36.3 |
| −1 2 2 | 2.9098 | 30.70 | 2 | 112.0 | 16.0 | 34.6 | 39.0 |
| 1 2 −1 | 2.8719 | 31.12 | 2 | 176.3 | 38.5 | 46.4 | 68.5 |
| 1 −2 1 | 2.8379 | 31.50 | 2 | 177.7 | 38.1 | 42.7 | 56.7 |
| 1 1 3 | 2.8295 | 31.59 | 2 | 124.0 | 18.4 | 45.5 | 64.0 |
| 0 2 −2 | 2.7841 | 32.12 | 2 | 62.1 | 4.5 | 29.4 | 26.0 |
| 0 1 −3 | 2.7650 | 32.35 | 2 | 155.1 | 27.4 | 6.1 | 1.1 |
| −1 1 3 | 2.7391 | 32.67 | 2 | 71.4 | 5.7 | 32.9 | 31.4 |
| 1 2 3 | 2.6018 | 34.44 | 2 | 98.1 | 9.6 | 6.5 | 1.1 |
| 2 0 0 | 2.5267 | 35.50 | 2 | 214.0 | 42.6 | 60.1 | 90.0 |
| 0 1 4 | 2.5203 | 35.59 | 2 | 66.7 | 4.1 | 27.5 | 18.8 |
| 0 3 −1 | 2.4657 | 36.41 | 2 | 86.0 | 6.5 | 1.6 | 0.1 |
| 0 3 3 | 2.4421 | 36.77 | 2 | 108.3 | 10.1 | 9.4 | 2.1 |
| 1 −1 3 | 2.4381 | 36.84 | 2 | 88.4 | 6.7 | 1.7 | 0.1 |
| 1 3 2 | 2.4359 | 36.87 | 2 | 89.9 | 6.9 | 19.9 | 9.2 |
| 1 3 0 | 2.4331 | 36.91 | 2 | 88.6 | 6.7 | 19.1 | 8.5 |
| 1 1 −3 | 2.4133 | 37.23 | 2 | 23.5 | 0.5 | 25.8 | 15.2 |
| 2 −1 0 | 2.3979 | 37.48 | 2 | 64.5 | 3.4 | 27.6 | 17.2 |
| 0 2 4 | 2.3928 | 37.56 | 2 | 100.1 | 8.2 | 51.1 | 58.6 |
| −2 1 1 | 2.3590 | 38.12 | 2 | 106.1 | 9.0 | 32.1 | 22.6 |
| −1 3 2 | 2.3581 | 38.13 | 2 | 95.8 | 7.3 | 18.1 | 7.2 |
| 2 1 −1 | 2.3038 | 39.07 | 2 | 57.1 | 2.5 | 32.2 | 21.8 |
| 2 −1 1 | 2.2980 | 39.17 | 2 | 11.9 | 0.1 | 41.3 | 35.6 |
| 1 1 4 | 2.2857 | 39.39 | 2 | 194.4 | 28.0 | 40.6 | 33.9 |
| 2 1 2 | 2.2710 | 39.66 | 2 | 26.8 | 0.5 | 51.2 | 53.4 |
| 2 0 2 | 2.2637 | 39.79 | 2 | 127.7 | 11.8 | 14.1 | 4.0 |
| 1 3 3 | 2.2350 | 40.32 | 2 | 80.1 | 4.5 | 21.9 | 9.5 |
| 1 3 −1 | 2.2307 | 40.40 | 2 | 111.3 | 8.7 | 24.3 | 11.6 |
| −1 1 4 | 2.2262 | 40.49 | 2 | 217.3 | 32.9 | 58.0 | 66.1 |
| 2 0 −2 | 2.2192 | 40.62 | 2 | 116.6 | 9.4 | 21.8 | 9.3 |
| 1 0 4 | 2.2083 | 40.83 | 2 | 60.3 | 2.5 | 22.6 | 9.9 |
| 2 2 1 | 2.2030 | 40.93 | 2 | 17.8 | 0.2 | 24.9 | 11.9 |
| 1 −3 1 | 2.2015 | 40.96 | 2 | 101.3 | 7.0 | 3.8 | 0.3 |
| −2 1 2 | 2.1995 | 41.00 | 2 | 0.3 | 0.0 | 35.8 | 24.6 |
| 2 2 0 | 2.1768 | 41.45 | 2 | 178.7 | 21.1 | 20.3 | 7.8 |
| 1 0 −4 | 2.1669 | 41.65 | 2 | 8.7 | 0.0 | 31.0 | 17.9 |
| 0 3 −2 | 2.1478 | 42.03 | 2 | 174.0 | 19.4 | 62.7 | 72.2 |
| −2 2 1 | 2.1329 | 42.34 | 2 | 130.3 | 10.7 | 38.9 | 27.5 |
| 0 4 1 | 2.1292 | 42.42 | 2 | 9.4 | 0.1 | 47.2 | 40.2 |
| 2 −2 0 | 2.1279 | 42.45 | 2 | 202.9 | 25.8 | 46.6 | 39.2 |
| 0 3 4 | 2.1246 | 42.52 | 2 | 42.5 | 1.1 | 53.8 | 52.2 |
| 2 2 2 | 2.1209 | 42.59 | 2 | 203.3 | 25.7 | 58.0 | 60.3 |
| 0 4 2 | 2.1073 | 42.88 | 2 | 201.4 | 24.8 | 69.4 | 85.4 |
| 2 −1 2 | 2.1033 | 42.97 | 2 | 135.3 | 11.2 | 31.4 | 17.4 |
| 2 1 −2 | 2.0895 | 43.27 | 2 | 88.9 | 4.7 | 37.8 | 25.0 |
| 1 −2 3 | 2.0656 | 43.79 | 2 | 107.5 | 6.8 | 53.6 | 49.2 |
| 0 4 0 | 2.0532 | 44.07 | 2 | 189.2 | 20.6 | 67.1 | 76.2 |
| 2 2 −1 | 2.0530 | 44.07 | 2 | 109.7 | 6.9 | 49.7 | 41.8 |
| 2 1 3 | 2.0490 | 44.17 | 2 | 160.3 | 14.7 | 47.8 | 38.5 |
| −2 2 2 | 2.0412 | 44.34 | 2 | 166.0 | 15.7 | 55.7 | 51.8 |
| 2 −2 1 | 2.0281 | 44.64 | 2 | 23.2 | 0.3 | 27.5 | 12.5 |
| 0 1 5 | 2.0155 | 44.94 | 2 | 191.6 | 20.2 | 44.8 | 32.8 |
| 1 −1 4 | 2.0066 | 45.15 | 2 | 201.9 | 22.2 | 56.3 | 51.4 |
| 0 4 3 | 1.9959 | 45.40 | 2 | 110.8 | 6.6 | 58.1 | 54.2 |
| 1 3 4 | 1.9878 | 45.60 | 2 | 163.7 | 14.3 | 19.6 | 6.1 |
| 1 1 −4 | 1.9849 | 45.67 | 2 | 205.3 | 22.4 | 53.2 | 45.0 |
| 1 4 1 | 1.9848 | 45.67 | 2 | 180.1 | 17.2 | 20.0 | 6.4 |
| 1 3 −2 | 1.9833 | 45.71 | 2 | 164.9 | 14.4 | 40.6 | 26.1 |
| −2 1 3 | 1.9805 | 45.78 | 2 | 159.3 | 13.4 | 23.7 | 8.9 |
| 0 2 5 | 1.9742 | 45.93 | 2 | 59.2 | 1.8 | 25.8 | 10.5 |
| 1 4 2 | 1.9708 | 46.02 | 2 | 81.0 | 3.4 | 23.1 | 8.4 |
| 1 −3 2 | 1.9702 | 46.03 | 2 | 145.2 | 11.0 | 44.8 | 31.5 |
| 2 0 −3 | 1.9683 | 46.08 | 2 | 18.4 | 0.2 | 30.0 | 14.1 |
| 2 2 3 | 1.9620 | 46.23 | 2 | 58.7 | 1.8 | 34.1 | 18.1 |
| −1 4 1 | 1.9402 | 46.78 | 2 | 167.6 | 14.1 | 21.1 | 6.8 |
| −1 3 4 | 1.9305 | 47.03 | 2 | 169.8 | 14.3 | 21.9 | 7.3 |
| −1 4 2 | 1.9201 | 47.30 | 2 | 110.8 | 6.0 | 21.1 | 6.7 |
| 1 4 0 | 1.9193 | 47.33 | 2 | 36.9 | 0.7 | 38.3 | 21.9 |
| 1 −4 0 | 1.8855 | 48.23 | 2 | 72.3 | 2.5 | 40.9 | 24.2 |
| 2 3 0 | 1.8807 | 48.36 | 2 | 10.9 | 0.1 | 24.8 | 8.9 |
| 2 −1 3 | 1.8766 | 48.47 | 2 | 134.5 | 8.4 | 25.6 | 9.4 |
| 0 3 −3 | 1.8560 | 49.04 | 2 | 177.3 | 14.2 | 53.0 | 39.6 |
| 2 1 −3 | 1.8540 | 49.10 | 2 | 197.4 | 17.6 | 62.8 | 55.5 |
| −1 1 5 | 1.8522 | 49.15 | 2 | 40.0 | 0.7 | 26.4 | 9.8 |
| 0 3 5 | 1.8360 | 49.61 | 2 | 158.4 | 11.0 | 31.1 | 13.3 |
| 1 0 −5 | 1.7975 | 50.75 | 2 | 81.1 | 2.8 | 29.2 | 11.3 |
| 2 2 4 | 1.7719 | 51.53 | 2 | 67.7 | 1.8 | 27.5 | 9.8 |
| 1 4 4 | 1.7450 | 52.39 | 2 | 11.7 | 0.1 | 23.9 | 7.2 |
| 1 −3 3 | 1.7404 | 52.54 | 2 | 99.5 | 3.8 | 28.3 | 10.0 |
| 3 0 1 | 1.6665 | 55.06 | 2 | 158.6 | 8.7 | 26.5 | 8.2 |
| 2 3 4 | 1.6599 | 55.30 | 2 | 70.5 | 1.7 | 28.7 | 9.5 |
| 2 −1 4 | 1.6595 | 55.31 | 2 | 118.5 | 4.8 | 71.2 | 58.6 |
| 2 4 2 | 1.6483 | 55.72 | 2 | 144.8 | 7.1 | 25.7 | 7.6 |
| 2 1 −4 | 1.6351 | 56.21 | 2 | 30.1 | 0.3 | 45.3 | 23.1 |
| 3 0 2 | 1.6034 | 57.43 | 2 | 39.2 | 0.5 | 43.7 | 20.8 |
| 0 3 6 | 1.5952 | 57.75 | 2 | 39.5 | 0.5 | 27.3 | 8.0 |
| −1 5 1 | 1.5942 | 57.79 | 2 | 63.4 | 1.3 | 29.1 | 9.1 |
| 3 2 1 | 1.5843 | 58.18 | 2 | 152.3 | 7.1 | 34.1 | 12.4 |
| −1 2 6 | 1.5670 | 58.89 | 2 | 73.6 | 1.6 | 33.6 | 11.8 |
| 0 4 −3 | 1.5532 | 59.46 | 2 | 28.6 | 0.2 | 34.6 | 12.3 |
| −2 1 5 | 1.5521 | 59.51 | 2 | 83.9 | 2.1 | 43.9 | 19.9 |
| −1 4 5 | 1.5516 | 59.53 | 2 | 62.6 | 1.1 | 33.1 | 11.3 |
| 1 3 6 | 1.5384 | 60.10 | 2 | 138.8 | 5.5 | 44.2 | 19.8 |
| 3 1 −2 | 1.5328 | 60.33 | 2 | 146.8 | 6.1 | 48.4 | 23.6 |
| 3 1 3 | 1.5253 | 60.66 | 2 | 124.9 | 4.4 | 62.3 | 38.9 |
| 3 2 −1 | 1.5222 | 60.80 | 2 | 126.0 | 4.4 | 52.5 | 27.6 |
| 0 1 −6 | 1.5112 | 61.29 | 2 | 45.8 | 0.6 | 34.9 | 12.0 |
| 3 −2 1 | 1.5069 | 61.48 | 2 | 117.7 | 3.8 | 30.4 | 9.1 |
| −1 3 6 | 1.5046 | 61.59 | 2 | 122.5 | 4.0 | 33.3 | 10.9 |
| 2 −3 3 | 1.4935 | 62.10 | 2 | 115.6 | 3.5 | 29.8 | 8.6 |
| −3 1 3 | 1.4826 | 62.61 | 2 | 19.5 | 0.1 | 32.7 | 10.2 |
| 0 4 6 | 1.4810 | 62.68 | 2 | 37.7 | 0.4 | 30.9 | 9.1 |
| 2 −1 5 | 1.4689 | 63.26 | 2 | 122.1 | 3.8 | 40.3 | 15.3 |
| −2 3 5 | 1.4578 | 63.79 | 2 | 139.4 | 4.9 | 41.6 | 16.1 |
| 2 1 −5 | 1.4459 | 64.38 | 2 | 119.8 | 3.5 | 34.1 | 10.6 |
| 2 4 −2 | 1.4360 | 64.88 | 2 | 70.6 | 1.2 | 26.7 | 6.5 |
| 3 1 −3 | 1.4308 | 65.14 | 2 | 20.0 | 0.1 | 37.4 | 12.6 |
| 3 1 4 | 1.4223 | 65.58 | 2 | 125.8 | 3.7 | 31.7 | 9.0 |
| 0 6 2 | 1.4221 | 65.59 | 2 | 77.2 | 1.4 | 38.9 | 13.5 |
| 2 5 3 | 1.4107 | 66.19 | 2 | 101.5 | 2.4 | 41.1 | 14.9 |
| 2 4 5 | 1.4095 | 66.25 | 2 | 43.9 | 0.4 | 41.1 | 14.9 |
| 2 5 0 | 1.3934 | 67.12 | 2 | 82.0 | 1.5 | 39.4 | 13.4 |
| 1 −5 2 | 1.3807 | 67.82 | 2 | 103.7 | 2.4 | 36.1 | 11.1 |
| −3 1 4 | 1.3796 | 67.88 | 2 | 147.7 | 4.8 | 46.9 | 18.8 |
| 1 6 1 | 1.3681 | 68.54 | 2 | 129.5 | 3.6 | 35.2 | 10.5 |
| 2 −5 0 | 1.3614 | 68.92 | 2 | 100.9 | 2.2 | 36.3 | 11.0 |
| 0 6 4 | 1.3607 | 68.96 | 2 | 62.3 | 0.8 | 28.5 | 6.8 |
| −1 6 2 | 1.3571 | 69.17 | 2 | 94.3 | 1.9 | 44.4 | 16.4 |
| 2 −2 5 | 1.3552 | 69.28 | 2 | 107.0 | 2.4 | 28.3 | 6.6 |
| −1 6 1 | 1.3472 | 69.75 | 2 | 121.5 | 3.1 | 37.7 | 11.7 |
| 1 0 7 | 1.3455 | 69.85 | 2 | 109.3 | 2.5 | 38.4 | 12.1 |

### Limits

As a test, six supercells were drawn from the harmonic phonons' own distribution of displacements, with zero-point motion. This is the rms force that the harmonic constants miss in them, as a share of the whole, at the first of 100, 300 and 600 K where it passes 40%. The test's supercell is smaller than the phonons', and has harmonic constants of its own. A large share need not shift an element's mean frequency much.

| T (K) | All atoms of F3 | B | F | Ag | Pb |
| --- | --- | --- | --- | --- | --- |
| 300 | 49% | 29% | 58% | 59% | 49% |

Texture, absorption, anomalous scattering and diffuse scattering are left out. The peaks' angles have no error bar, since the learned potential's relaxed structure is too far from DFT's for their lines to be compared. No thermal expansion could be calculated for F3, so its cell is the static one, and a warm sample's lines would shift. Each ordering is periodic, so lines that come only from its order would be weaker, broader or absent in a disordered sample. Neutrons are strongly absorbed by natural B, and that absorption is left out. For these phonons DFT's structure of F3 was relaxed afresh in the learned potential, which changed it by 7.8% in volume and up to 0.48 Å in an atom's place. Only the thermal motion and expansion come from the result, which can differ from the search's structure too. With the force constants interpolated between the supercell's own wave vectors, F3 has imaginary modes down to 0.18i THz, which are left out of any sum that meets them. At q = (1/8, 0, 0) in the conventional cell's reciprocal axes, interpolation gives 0.18i THz, and a supercell that holds that wave vector gives 0.32 THz. So that mode is an artefact of the interpolation. In F3 49% of the rms force at 300 K isn't harmonic, so its values at that temperature and above are rough. No separate long-range electric term is added to the phonons, so the splitting of longitudinal from transverse optical modes is missing at Γ and rough near it.

## Local structure and the atoms' vibrations of polymorph F3

The phonons here are calculated in the learned interatomic potential that was used for the structure search.

Total scattering and X-ray absorption fine structure see distances between atoms, blurred by vibration. Neighbours tend to move together, so the blur is less than their separate motions would give. For two atoms joined by the unit vector d, the mean square relative displacement is σ² = d·U₁·d + d·U₂·d − 2⟨(d·u₁)(d·u₂)⟩, where U is an atom's own mean square displacement and the last term is summed over all the phonons with their phases.

Polymorph F3's values are those of ordering S6 (P-1, 34 atoms) alone. It stands for 100% of the weight at 300 K, which is its own and that of any other orderings that weren't calculated and are assigned to it. It is periodic, so disorder among the sites isn't included.

### Polymorph F3

The phonons are the learned potential's, from a supercell of 3128 atoms and a mesh of 12×6×6 wave vectors. Distances are those of its static structure, with no thermal expansion.

#### Near contacts

Each row is a set of contacts that symmetry makes equal, in the first shell of its two elements. Two elements are listed if their shortest distance is within 1.25 times the larger of their nearest-neighbour distances. A shell ends at the widest gap in their distances that begins within 1.35 times the shortest. σ² is in Å². The last column is the share of the two atoms' separate motion at 300 K that their moving together removes.

| Pair | Length (Å) | In the primitive cell | σ² at 20 K | σ² at 100 K | σ² at 200 K | σ² at 300 K | σ² at 450 K | σ² at 600 K | Correlation |
| --- | --- | --- | --- | --- | --- | --- | --- | --- | --- |
| B–F | 1.374 | 2 | 0.0022 | 0.0022 | 0.0023 | 0.0023 | 0.0025 | 0.0027 | 97% |
| B–F | 1.383 | 2 | 0.0023 | 0.0023 | 0.0023 | 0.0024 | 0.0026 | 0.0029 | 94% |
| B–F | 1.386 | 2 | 0.0023 | 0.0024 | 0.0024 | 0.0025 | 0.0026 | 0.0029 | 94% |
| B–F | 1.393 | 2 | 0.0024 | 0.0024 | 0.0024 | 0.0025 | 0.0028 | 0.0031 | 94% |
| B–F | 1.397 | 2 | 0.0024 | 0.0024 | 0.0025 | 0.0026 | 0.0029 | 0.0032 | 95% |
| B–F | 1.399 | 2 | 0.0024 | 0.0025 | 0.0025 | 0.0026 | 0.0029 | 0.0032 | 94% |
| B–F | 1.399 | 2 | 0.0024 | 0.0024 | 0.0025 | 0.0026 | 0.0028 | 0.0032 | 95% |
| B–F | 1.400 | 2 | 0.0025 | 0.0025 | 0.0025 | 0.0026 | 0.0029 | 0.0032 | 95% |
| B–F | 1.401 | 2 | 0.0025 | 0.0025 | 0.0025 | 0.0026 | 0.0029 | 0.0032 | 93% |
| B–F | 1.405 | 2 | 0.0025 | 0.0025 | 0.0026 | 0.0027 | 0.0029 | 0.0033 | 93% |
| B–F | 1.405 | 2 | 0.0025 | 0.0025 | 0.0025 | 0.0026 | 0.0029 | 0.0032 | 93% |
| B–F | 1.406 | 2 | 0.0025 | 0.0025 | 0.0026 | 0.0027 | 0.0030 | 0.0034 | 94% |
| Ag–F | 2.399 | 2 | 0.0048 | 0.0066 | 0.0105 | 0.0149 | 0.0217 | 0.0286 | 81% |
| Ag–F | 2.399 | 2 | 0.0044 | 0.0061 | 0.0098 | 0.0139 | 0.0202 | 0.0266 | 82% |
| Ag–F | 2.482 | 2 | 0.0050 | 0.0076 | 0.0126 | 0.0180 | 0.0264 | 0.0349 | 65% |
| Ag–F | 2.517 | 2 | 0.0058 | 0.0087 | 0.0146 | 0.0210 | 0.0308 | 0.0407 | 62% |
| Ag–F | 2.669 | 2 | 0.0087 | 0.0169 | 0.0308 | 0.0453 | 0.0673 | 0.0894 | 36% |
| Ag–F | 2.670 | 2 | 0.0089 | 0.0171 | 0.0311 | 0.0457 | 0.0678 | 0.0901 | 32% |
| Ag–F | 2.758 | 2 | 0.0085 | 0.0158 | 0.0285 | 0.0418 | 0.0620 | 0.0824 | 34% |
| Pb–F | 2.434 | 2 | 0.0037 | 0.0049 | 0.0077 | 0.0107 | 0.0155 | 0.0204 | 79% |
| Pb–F | 2.474 | 2 | 0.0037 | 0.0053 | 0.0086 | 0.0122 | 0.0177 | 0.0233 | 76% |
| Pb–F | 2.474 | 2 | 0.0038 | 0.0057 | 0.0093 | 0.0132 | 0.0192 | 0.0254 | 63% |
| Pb–F | 2.577 | 2 | 0.0051 | 0.0073 | 0.0120 | 0.0171 | 0.0250 | 0.0331 | 61% |
| Pb–F | 2.688 | 2 | 0.0061 | 0.0104 | 0.0183 | 0.0266 | 0.0392 | 0.0520 | 59% |
| Pb–F | 2.692 | 2 | 0.0045 | 0.0081 | 0.0141 | 0.0205 | 0.0302 | 0.0399 | 54% |
| Pb–F | 2.815 | 2 | 0.0081 | 0.0166 | 0.0305 | 0.0448 | 0.0666 | 0.0886 | 22% |
| Pb–F | 2.838 | 2 | 0.0088 | 0.0182 | 0.0335 | 0.0493 | 0.0734 | 0.0976 | 29% |
| Pb–F | 2.848 | 2 | 0.0071 | 0.0127 | 0.0226 | 0.0330 | 0.0489 | 0.0648 | 35% |
| Pb–F | 2.886 | 2 | 0.0081 | 0.0162 | 0.0297 | 0.0436 | 0.0648 | 0.0861 | 14% |
| Pb–F | 3.004 | 2 | 0.0095 | 0.0223 | 0.0418 | 0.0618 | 0.0921 | 0.1224 | 13% |

Where a shell is narrow, a measurement sees its thermal σ² and the static variance of its lengths added together. By kind, and split at any gap of over 0.2 Å, these are:

| Pair | Contacts in the primitive cell | Mean length (Å) | Static variance (Å²) | Thermal σ² at 20 K (Å²) | At 300 K | Range of lengths (Å) | Range of σ² at 300 K |
| --- | --- | --- | --- | --- | --- | --- | --- |
| B–F | 24 | 1.396 | 0.0001 | 0.0024 | 0.0026 | 1.374 to 1.406 | 0.0023 to 0.0027 |
| Ag–F | 14 | 2.556 | 0.0176 | 0.0066 | 0.0286 | 2.399 to 2.758 | 0.0139 to 0.0457 |
| Pb–F | 22 | 2.703 | 0.0336 | 0.0062 | 0.0303 | 2.434 to 3.004 | 0.0107 to 0.0618 |

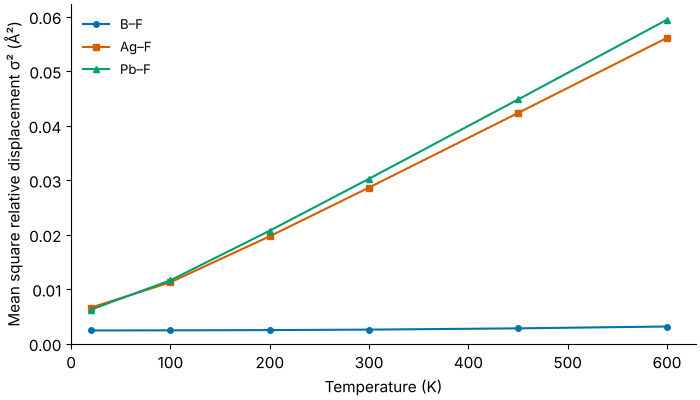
The mean σ² of each kind of near contact in F3. A stiff bond has a small value that rises slowly.

#### Pair distribution

Every pair within 13.5 Å adds a Gaussian of variance σ² at its distance. With ρᵢⱼ(r) the pairs of two elements per Å and per atom, each counted from both of its atoms, ρ the atoms per Å³ and w an element's weight, G(r) = Σ wᵢ·wⱼ·ρᵢⱼ(r)/(⟨w⟩²·r) − 4πr·ρ. Here ρ = 1/13.283. For X-rays w is taken as the atomic number, and for neutrons it is the natural element's scattering length in pymatgen's table. At 300 K, in 1/Å²:

| r (Å) | X-rays | neutrons |
| --- | --- | --- |
| 1.20 | −1.13 | −1.13 |
| 1.30 | −0.93 | 0.08 |
| 1.40 | 0.27 | 5.54 |
| 1.50 | −1.23 | −0.58 |
| 1.60 | −1.51 | −1.51 |
| 1.70 | −1.61 | −1.61 |
| 1.80 | −1.70 | −1.70 |
| 1.90 | −1.80 | −1.80 |
| 2.00 | −1.88 | −1.89 |
| 2.10 | −1.87 | −1.83 |
| 2.20 | −0.62 | 0.79 |
| 2.30 | 1.39 | 3.71 |
| 2.40 | 1.40 | 0.34 |
| 2.50 | 1.76 | −0.07 |
| 2.60 | 1.32 | −0.01 |
| 2.70 | 0.86 | 0.16 |
| 2.80 | 0.49 | 0.33 |
| 2.90 | 0.00 | 0.30 |
| 3.00 | −0.55 | 0.07 |
| 3.10 | −0.97 | −0.19 |
| 3.20 | −1.10 | −0.29 |
| 3.30 | −0.96 | −0.23 |
| 3.40 | −0.82 | −0.16 |
| 3.50 | −0.88 | −0.22 |
| 3.60 | −1.04 | −0.30 |
| 3.70 | −1.20 | −0.32 |
| 3.80 | −1.38 | −0.33 |
| 3.90 | −1.50 | −0.32 |
| 4.00 | −1.31 | −0.19 |
| 4.10 | −0.80 | 0.00 |
| 4.20 | −0.13 | 0.17 |
| 4.30 | 0.68 | 0.37 |
| 4.40 | 1.59 | 0.59 |
| 4.50 | 2.38 | 0.80 |
| 4.60 | 2.73 | 0.96 |
| 4.70 | 2.48 | 0.98 |
| 4.80 | 2.01 | 0.90 |
| 4.90 | 1.89 | 0.83 |
| 5.00 | 1.84 | 0.76 |
| 5.10 | 1.14 | 0.51 |
| 5.20 | −0.07 | 0.11 |
| 5.30 | −1.10 | −0.28 |
| 5.40 | −1.73 | −0.57 |
| 5.50 | −2.04 | −0.77 |
| 5.60 | −2.10 | −0.88 |
| 5.70 | −1.86 | −0.95 |
| 5.80 | −1.44 | −0.97 |
| 5.90 | −1.16 | −0.95 |
| 6.00 | −1.09 | −0.92 |
| 6.10 | −0.94 | −0.86 |
| 6.20 | −0.66 | −0.78 |
| 6.30 | −0.34 | −0.61 |
| 6.40 | 0.25 | −0.33 |
| 6.50 | 1.25 | 0.09 |
| 6.60 | 2.29 | 0.53 |
| 6.70 | 2.86 | 0.87 |
| 6.80 | 2.80 | 1.02 |
| 6.90 | 2.25 | 0.96 |
| 7.00 | 1.46 | 0.73 |
| 7.10 | 0.64 | 0.41 |
| 7.20 | −0.08 | 0.10 |
| 7.30 | −0.62 | −0.11 |
| 7.40 | −0.97 | −0.17 |
| 7.50 | −1.17 | −0.11 |
| 7.60 | −1.28 | 0.01 |
| 7.70 | −1.34 | 0.13 |
| 7.80 | −1.39 | 0.17 |
| 7.90 | −1.41 | 0.09 |
| 8.00 | −1.40 | −0.06 |

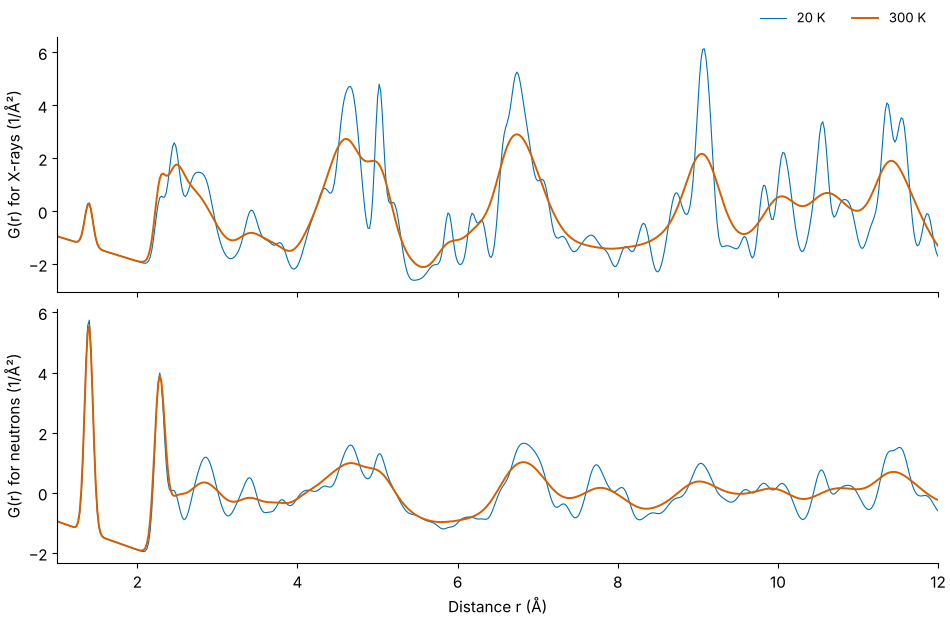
The reduced pair distribution function of F3 at 20 and 300 K, weighted for X-rays and for neutrons. The peaks' widths come from harmonic vibration alone, with no instrument's blur.

#### Kinetic energies and isotopes

An atom's kinetic energy K is half of its share of every mode's energy, and its mean force constant is its mass times its mean square angular frequency. K exceeds the classical 3kT/2 by an amount that, when hot, goes as the force constant over the mass, so among one element's sites the stiffest draws the heavy isotopes most. Modes too soft to count elsewhere are given their classical energy here. For a nominal isotope one unit heavier than the element's mean mass m, whether or not it has one, ln β = (K/kT − 3/2)/(m + 1), to first order in the mass. For the first site below at 300 K that is (90.880/25.852 − 1.5)/(10.81 + 1) = 170.65×10⁻³. Between two phases at equilibrium the difference of their 1000 ln β is the vibrational part of the fractionation, per thousand. In the heaviest elements the nucleus's size matters more.

| Element | Atoms | Nearest neighbour (Å) | K at 20 K (meV) | K at 300 K | K at 600 K | Force constant (N/m) | 1000 ln β at 300 K | At 600 K |
| --- | --- | --- | --- | --- | --- | --- | --- | --- |
| B | 2 | 1.374 | 85.919 | 90.880 | 109.927 | 613 | 170.65 | 53.01 |
| B | 2 | 1.386 | 86.300 | 91.493 | 110.427 | 624 | 172.66 | 53.83 |
| B | 2 | 1.383 | 86.130 | 91.394 | 110.366 | 623 | 172.34 | 53.73 |
| F | 2 | 1.386 | 31.830 | 51.326 | 84.694 | 228 | 24.27 | 6.90 |
| F | 2 | 1.393 | 33.019 | 51.600 | 84.813 | 231 | 24.80 | 7.02 |
| F | 2 | 1.397 | 32.757 | 51.515 | 84.758 | 229 | 24.64 | 6.96 |
| F | 2 | 1.401 | 32.255 | 51.009 | 84.431 | 218 | 23.66 | 6.65 |
| F | 2 | 1.405 | 32.488 | 51.111 | 84.472 | 219 | 23.85 | 6.69 |
| F | 2 | 1.405 | 32.143 | 50.994 | 84.417 | 217 | 23.63 | 6.64 |
| F | 2 | 1.399 | 33.299 | 51.663 | 84.827 | 231 | 24.92 | 7.03 |
| F | 2 | 1.399 | 33.424 | 51.667 | 84.825 | 231 | 24.93 | 7.03 |
| F | 2 | 1.383 | 32.068 | 51.543 | 84.848 | 233 | 24.69 | 7.05 |
| F | 2 | 1.406 | 32.623 | 51.374 | 84.649 | 225 | 24.36 | 6.86 |
| F | 2 | 1.400 | 32.449 | 51.174 | 84.521 | 221 | 23.98 | 6.74 |
| F | 2 | 1.374 | 32.682 | 51.924 | 85.105 | 242 | 25.43 | 7.30 |
| Ag | 2 | 2.399 | 7.026 | 39.320 | 77.831 | 47 | 0.19 | 0.05 |
| Pb | 2 | 2.434 | 6.600 | 39.276 | 77.814 | 86 | 0.09 | 0.02 |

### Limits

As a test, six supercells were drawn from the harmonic phonons' own distribution of displacements, with zero-point motion. This is the rms force that the harmonic constants miss in them, as a share of the whole, at the first of 100, 300 and 600 K where it passes 40%. The test's supercell is smaller than the phonons', and has harmonic constants of its own. A large share need not shift an element's mean frequency much.

| T (K) | All atoms of F3 | B | F | Ag | Pb |
| --- | --- | --- | --- | --- | --- |
| 300 | 49% | 29% | 58% | 59% | 49% |

The motion is harmonic, so the peaks are symmetric. These values have no error bar of their own. For these phonons DFT's structure of F3 was relaxed afresh in the learned potential, which changed it by 7.8% in volume and up to 0.48 Å in an atom's place. The phonons are those of the result, which can differ from the search's structure too. With the force constants interpolated between the supercell's own wave vectors, F3 has imaginary modes down to 0.18i THz, which are left out of any sum that meets them. At q = (1/8, 0, 0) in the conventional cell's reciprocal axes, interpolation gives 0.18i THz, and a supercell that holds that wave vector gives 0.32 THz. So that mode is an artefact of the interpolation. In F3 49% of the rms force at 300 K isn't harmonic, so its values at that temperature and above are rough. No separate long-range electric term is added to the phonons, so the splitting of longitudinal from transverse optical modes is missing at Γ and rough near it. Neutrons are strongly absorbed by natural B, and that absorption is left out.

## Optical properties of AgB3PbF12 in polymorph F3

Values are for ordering S6 (P-1) alone. It stands for 100% of this polymorph's weight at 300 K, which includes any orderings that have no DFT of their own.

#### Set-up

The cell has 34 atoms, and these vectors in Å, which fix the axes x, y and z and all fractional coordinates: a₁ = (5.0575, -0.0060, -0.0423); a₂ = (0.2895, 8.5138, -0.5724); a₃ = (0.4100, 3.3795, 9.4980). The ground state is that of r²SCAN+rVV10 in VASP, at 600 eV on a 5×3×3 mesh, with 256 valence electrons.

```
       N       E                     dE             d eps       ncg     rms          rms(c)
DAV:   1    -0.355899917359E+03   -0.35590E+03   -0.67557E+00  9804   0.193E+01    0.182E+00
DAV:   2    -0.355890988416E+03    0.89289E-02   -0.59022E-01 12603   0.590E+00    0.107E+00
DAV:   3    -0.355886042187E+03    0.49462E-02   -0.16115E-01 11838   0.231E+00    0.517E-01
DAV:   4    -0.355883590356E+03    0.24518E-02   -0.13478E-02 11451   0.907E-01    0.323E-01
DAV:   5    -0.355882592568E+03    0.99779E-03   -0.87397E-03 11676   0.675E-01    0.774E-02
DAV:   6    -0.355882589486E+03    0.30819E-05   -0.76804E-04 12234   0.220E-01    0.628E-02
DAV:   7    -0.355882536579E+03    0.52907E-04   -0.46243E-04 12126   0.153E-01    0.219E-02
DAV:   8    -0.355882545327E+03   -0.87484E-05   -0.58256E-05  8715   0.755E-02
   1 F= -.35588255E+03 E0= -.35588255E+03  d E =-.115139E-18
```

Its density was then held while many empty bands were found on other meshes. ε₂ is the sum of the squared dipoles of all the vertical transitions at each energy, integrated by tetrahedra, and ε₁ follows from it by the Kramers–Kronig relation. This treats electrons and holes as independent, so it has no excitons, no local fields and no transitions that need a phonon. These are the optical run's main settings.

```
ENCUT = 600
NBANDS = 257
ISMEAR = -5
SIGMA = 0.03
METAGGA = R2SCAN
LUSE_VDW = True
BPARAM = 11.95
CPARAM = 0.0093
ICHARG = 11
LOPTICS = True
OMEGAMAX = 120
NEDOS = 12001
CSHIFT = 1e-06
```

#### Convergence

On the 4×2×2 mesh VASP's real part begins with the static tensor:

```
  frequency dependent      REAL DIELECTRIC FUNCTION (independent particle, no local field effects) density-density
     E(ev)        X           Y           Z          XY          YZ          ZX
    0.000000    2.157075    2.156194    2.139707   -0.006018   -0.000218    0.000489
```

On the 5×3×3 mesh VASP's real part begins with the static tensor:

```
  frequency dependent      REAL DIELECTRIC FUNCTION (independent particle, no local field effects) density-density
     E(ev)        X           Y           Z          XY          YZ          ZX
    0.000000    2.157873    2.156942    2.140593   -0.006588   -0.000322    0.000798
```

| Mesh | Distinct points | Bands | Complete to (eV) | Least direct gap (eV) | ε₁(0) along x | Along y | Along z | Mean |
| --- | --- | --- | --- | --- | --- | --- | --- | --- |
| 4×2×2 | 12 | 260 | 27.79 | 4.625 | 2.157 | 2.156 | 2.140 | 2.151 |
| 5×3×3 | 23 | 260 | 27.65 | 4.662 | 2.158 | 2.157 | 2.141 | 2.152 |

A run is complete up to its top band's lowest level, measured from the valence top. VASP rounds the number of bands up to suit its processors, so two meshes can have unlike numbers. The finer mesh is the one used from here on. As a check, the static limit was also summed directly from the dipoles at the mesh's points, as ε = 1 + (8π e²/V) Σ w r²/ΔE, where r² is the squared dipole as a mean over x, y and z, with e² = 14.400 eV Å, V = 418.87 Å³ and w each point's weight with its spins. That gives 2.152, against 2.152 from VASP. Up to 25 eV, where both runs are complete, this sum is 2.040 on the coarser mesh and 2.040 on the finer. The table shows how this sum and the oscillator strengths build up with the transitions' energy.

| Up to (eV) | ε₁(0) so far | Electrons' worth of strength |
| --- | --- | --- |
| 5 | 1.001 | 0.00 |
| 6 | 1.009 | 0.08 |
| 7 | 1.017 | 0.19 |
| 8 | 1.090 | 1.48 |
| 9 | 1.287 | 5.78 |
| 10 | 1.387 | 8.48 |
| 11 | 1.454 | 10.71 |
| 12 | 1.491 | 12.20 |
| 14 | 1.576 | 16.55 |
| 16 | 1.654 | 21.96 |
| 18 | 1.760 | 31.30 |
| 20 | 1.860 | 42.23 |
| 22 | 1.949 | 54.12 |
| 24 | 2.017 | 64.96 |
| 26 | 2.059 | 72.88 |
| 28 | 2.089 | 79.52 |
| 30 | 2.109 | 84.75 |
| all | 2.152 | 102.47 |

A complete set of bands would give about the cell's 256 electrons, so 154 are missing, all in transitions above 27.65 eV. One electron's strength at the energy ΔE adds (4π e² ħ²/mV)/ΔE² = 3.29 eV²/ΔE² to the static permittivity. So the permittivity here is too low, by at most 154 × 3.29/27.65² = 0.66, and by less as far as those transitions lie higher.

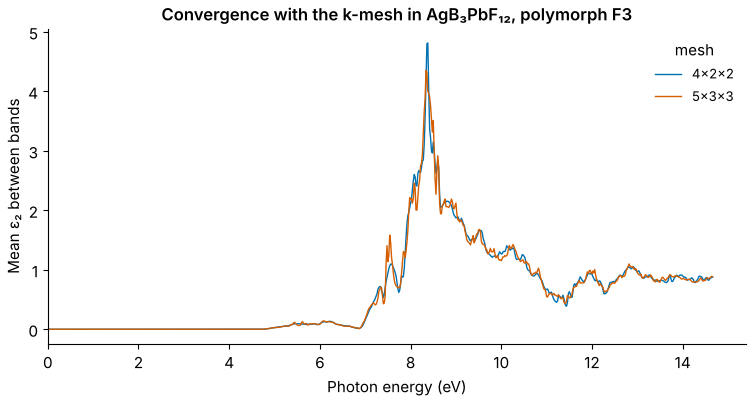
The mean ε₂ of transitions between bands on each k-mesh, as calculated, with no shift and no further smoothing.

#### The gap

The band edges were sought on the finer mesh and in a further run at the held density, at Γ and at the band edges' own points. These are VASP's levels in eV round the gap, where the edges and the least direct gap lie.

```
 k-point     2 :       0.4000   -0.3333    0.3333
  band No.  band energies     occupation
    127      -0.0871      2.00000
    128      -0.0124      2.00000
    129       5.2694      0.00000
    130       5.3347      0.00000
 k-point     1 :       0.0000    0.3333    0.3333
  band No.  band energies     occupation
    127      -0.1234      2.00000
    128      -0.0206      2.00000
    129       4.6420      0.00000
    130       5.2362      0.00000
```

So r²SCAN+rVV10 has the valence top at (0.4, -0.333, 0.333) and the conduction bottom at (0, 0.333, 0.333), and its gap is 4.6420 − (-0.0124) = 4.654 eV. The least direct gap is 4.663 eV, at (0, 0.333, 0.333).

A semilocal functional tends to make gaps too narrow, so the levels were calculated again in the hybrid HSE06. A gap needs fewer k-points than a spectrum does. It was run at 500 eV on a 3×2×2 mesh, with the band edges' own points added at no weight where the mesh lacks them. r²SCAN was run first with the same settings and no rVV10, to give the starting orbitals and a gap to compare with.

```
 k-point     9 :       0.4000   -0.3333    0.3333
  band No.  band energies     occupation
    127      -0.0850      2.00000
    128      -0.0110      2.00000
    129       5.3158      0.00000
    130       5.3778      0.00000
 k-point     7 :       0.0000    0.5000    0.5000
  band No.  band energies     occupation
    127      -0.1227      2.00000
    128      -0.0197      2.00000
    129       4.6640      0.00000
    130       5.2265      0.00000
```

Its gap is 4.6640 − (-0.0110) = 4.675 eV, and its least direct gap among these few points 4.684 eV. The hybrid then took these settings and cycles.

```
ENCUT = 500
NBANDS = 144
GGA = PE
LHFCALC = True
HFSCREEN = 0.20787
PRECFOCK = Fast
```

```
       N       E                     dE             d eps       ncg     rms          rms(c)
DAV:   1    -0.223010498200E+03   -0.22301E+03   -0.67624E+00  4650   0.189E+01    0.219E+00
DAV:   2    -0.222975296352E+03    0.35202E-01   -0.24631E-01  5082   0.337E+00    0.163E+00
DAV:   3    -0.222926408105E+03    0.48888E-01   -0.62872E-02  4584   0.198E+00    0.106E+00
DAV:   4    -0.222907991484E+03    0.18417E-01   -0.25835E-02  3336   0.122E+00    0.680E-01
DAV:   5    -0.222901345984E+03    0.66455E-02   -0.10858E-02  3414   0.730E-01    0.442E-01
DAV:   6    -0.222898877502E+03    0.24685E-02   -0.44880E-03  2568   0.436E-01    0.294E-01
DAV:   7    -0.222897887382E+03    0.99012E-03   -0.15089E-03  1932   0.290E-01    0.201E-01
DAV:   8    -0.222897488964E+03    0.39842E-03   -0.90769E-04  1896   0.221E-01    0.139E-01
DAV:   9    -0.222897323226E+03    0.16574E-03   -0.45142E-04  1620   0.195E-01
   1 F= -.22289732E+03 E0= -.22289732E+03  d E =-.248008E-59
```

These are its levels at every point that was run.

```
 k-point     1 :       0.0000    0.0000    0.0000
  band No.  band energies     occupation
    127      -1.2919      2.00000
    128      -1.1948      2.00000
    129       5.3171      0.00000
    130       5.8834      0.00000
 k-point     2 :       0.3333    0.0000    0.0000
  band No.  band energies     occupation
    127      -1.2702      2.00000
    128      -1.1915      2.00000
    129       5.4524      0.00000
    130       5.7892      0.00000
 k-point     3 :       0.0000    0.5000    0.0000
  band No.  band energies     occupation
    127      -1.3023      2.00000
    128      -1.1963      2.00000
    129       5.2303      0.00000
    130       5.5493      0.00000
 k-point     4 :       0.3333    0.5000    0.0000
  band No.  band energies     occupation
    127      -1.2707      2.00000
    128      -1.1911      2.00000
    129       5.5598      0.00000
    130       5.7049      0.00000
 k-point     5 :       0.0000    0.0000    0.5000
  band No.  band energies     occupation
    127      -1.3047      2.00000
    128      -1.1871      2.00000
    129       5.2094      0.00000
    130       5.7873      0.00000
 k-point     6 :       0.3333    0.0000    0.5000
  band No.  band energies     occupation
    127      -1.2688      2.00000
    128      -1.1886      2.00000
    129       5.5498      0.00000
    130       5.7321      0.00000
 k-point     7 :       0.0000    0.5000    0.5000
  band No.  band energies     occupation
    127      -1.3036      2.00000
    128      -1.1976      2.00000
    129       5.0517      0.00000
    130       5.5803      0.00000
 k-point     8 :       0.3333    0.5000    0.5000
  band No.  band energies     occupation
    127      -1.2697      2.00000
    128      -1.1907      2.00000
    129       5.6334      0.00000
    130       5.7709      0.00000
 k-point     9 :       0.4000   -0.3333    0.3333
  band No.  band energies     occupation
    127      -1.2644      2.00000
    128      -1.1883      2.00000
    129       5.6366      0.00000
    130       5.6727      0.00000
 k-point    10 :       0.0000    0.3333    0.3333
  band No.  band energies     occupation
    127      -1.3006      2.00000
    128      -1.1967      2.00000
    129       5.1024      0.00000
    130       5.6346      0.00000
```

The valence top lies at (0, 0, 0.5) and the conduction bottom at (0, 0.5, 0.5), so the gap is 5.0517 − (-1.1871) = 6.239 eV. Among these points the least direct gap is 6.249 eV, at (0, 0.5, 0.5). At the same settings the hybrid thus changes the gap by +1.564 eV. Those settings, with no rVV10, a lower cutoff and fewer points, take the gap from r²SCAN+rVV10's 4.654 to 4.675 eV, which no error bar here covers. Against the gap of the spectrum's own bands, HSE06's lies 6.2388 − 4.6544 = 1.5844 eV higher. Moving all their empty levels up by that puts their least direct gap at 4.663 + 1.584 = 6.25 eV.

For an error bar both were run again on a 2×1×1 mesh. First r²SCAN, then HSE06:

```
 k-point     3 :       0.4000   -0.3333    0.3333
  band No.  band energies     occupation
    127      -0.0813      2.00000
    128      -0.0072      2.00000
    129       5.3152      0.00000
    130       5.3762      0.00000
 k-point     4 :       0.0000    0.3333    0.3333
  band No.  band energies     occupation
    127      -0.1171      2.00000
    128      -0.0152      2.00000
    129       4.7033      0.00000
    130       5.2878      0.00000
```

```
 k-point     3 :       0.4000   -0.3333    0.3333
  band No.  band energies     occupation
    127      -1.2567      2.00000
    128      -1.1802      2.00000
    129       5.6356      0.00000
    130       5.6717      0.00000
 k-point     4 :       0.0000    0.3333    0.3333
  band No.  band energies     occupation
    127      -1.2956      2.00000
    128      -1.1913      2.00000
    129       5.1010      0.00000
    130       5.6321      0.00000
```

Here the gaps are 4.7033 − (-0.0072) = 4.710 eV and 5.1010 − (-1.1802) = 6.281 eV, so the hybrid's change is +1.571 eV. HSE06's gaps on the two meshes differ by |6.2388 − 6.2812| = 0.0424 eV.

Heavy atoms' orbitals make up part of the band edges, so r²SCAN was also run with spinors and spin–orbit coupling, self-consistently on a 3×2×2 mesh with the band edges' own points added. Without the coupling it gave edges that are already printed above. These are the edges with it, where each level holds one electron.

```
 k-point     9 :       0.4000   -0.3333    0.3333
  band No.  band energies     occupation
    253       0.0327      1.00000
    254       0.0327      1.00000
    255       0.1019      1.00000
    256       0.1019      1.00000
    257       4.3815      0.00000
    258       4.3815      0.00000
    259       4.4366      0.00000
    260       4.4366      0.00000
 k-point     7 :       0.0000    0.5000    0.5000
  band No.  band energies     occupation
    253       0.0121      1.00000
    254       0.0121      1.00000
    255       0.0906      1.00000
    256       0.0906      1.00000
    257       4.2213      0.00000
    258       4.2213      0.00000
    259       4.3988      0.00000
    260       4.3988      0.00000
```

The gap goes from 4.6640 − (-0.0110) = 4.675 eV to 4.2213 − 0.1019 = 4.119 eV, a change of -0.556 eV. Added to HSE06's gap, that gives 5.68 eV. The spectrum below leaves the coupling out.

#### Which transitions are allowed

A transition's oscillator strength along an axis is f = ΔE |r|² / (ħ²/2m), with r the dipole between its two states, read from VASP's file WAVEDER. It is added up over degenerate levels, for one spin. ħ²/2m is 3.810 eV Å². Here and below, physical constants are CODATA's. V1 is the highest filled band and C1 the lowest empty one. Here a transition counts as allowed if f reaches 0.05 along some axis, as forbidden if it stays under 0.001, and as weak in between. These are the lowest at the points of the further run, among those from at most the 11 highest filled bands to at most the 7 lowest empty ones, with r²SCAN+rVV10's own energies.

At (0, 0.333, 0.333):

| ΔE (eV) | From | To | r² along x, y, z (Å²) | f along x | f along y | f along z | Kind |
| --- | --- | --- | --- | --- | --- | --- | --- |
| 4.663 | V1 (Ag d 89% and F p 10%) | C1 (Ag s 34%, Pb p 26%, F s 17% and F p 17%) | 0.0000, 0.0000, 0.0013 | 0.0001 | 0.0000 | 0.0016 | weak |
| 4.765 | V2 (Ag d 89%) | C1 (Ag s 34%, Pb p 26%, F s 17% and F p 17%) | 0.0025, 0.0002, 0.0018 | 0.0031 | 0.0003 | 0.0023 | weak |
| 4.865 | V3 (Ag d 91%) | C1 (Ag s 34%, Pb p 26%, F s 17% and F p 17%) | 0.0076, 0.0008, 0.0000 | 0.0097 | 0.0010 | 0.0001 | weak |
| 4.881 | V4 (Ag d 92%) | C1 (Ag s 34%, Pb p 26%, F s 17% and F p 17%) | 0.0005, 0.0001, 0.0000 | 0.0006 | 0.0001 | 0.0000 | forbidden |
| 4.995 | V5 (Ag d 94%) | C1 (Ag s 34%, Pb p 26%, F s 17% and F p 17%) | 0.0004, 0.0000, 0.0003 | 0.0005 | 0.0001 | 0.0003 | forbidden |
| 5.001 | V6 (Ag d 93%) | C1 (Ag s 34%, Pb p 26%, F s 17% and F p 17%) | 0.0022, 0.0000, 0.0001 | 0.0029 | 0.0000 | 0.0001 | weak |
| 5.062 | V7 (Ag d 95%) | C1 (Ag s 34%, Pb p 26%, F s 17% and F p 17%) | 0.0000, 0.0007, 0.0018 | 0.0000 | 0.0010 | 0.0024 | weak |
| 5.089 | V8 (Ag d 96%) | C1 (Ag s 34%, Pb p 26%, F s 17% and F p 17%) | 0.0001, 0.0002, 0.0021 | 0.0001 | 0.0003 | 0.0029 | weak |
| 5.130 | V9 (Ag d 96%) | C1 (Ag s 34%, Pb p 26%, F s 17% and F p 17%) | 0.0001, 0.0003, 0.0000 | 0.0001 | 0.0004 | 0.0000 | forbidden |
| 5.157 | V10 (Ag d 97%) | C1 (Ag s 34%, Pb p 26%, F s 17% and F p 17%) | 0.0004, 0.0020, 0.0011 | 0.0005 | 0.0028 | 0.0014 | weak |
| 5.257 | V1 (Ag d 89% and F p 10%) | C2 (Pb p 44%, F p 19%, Ag s 19% and F s 12%) | 0.0001, 0.0013, 0.0033 | 0.0001 | 0.0018 | 0.0045 | weak |
| 5.360 | V2 (Ag d 89%) | C2 (Pb p 44%, F p 19%, Ag s 19% and F s 12%) | 0.0003, 0.0028, 0.0001 | 0.0004 | 0.0039 | 0.0001 | weak |

At (0.4, -0.333, 0.333):

| ΔE (eV) | From | To | r² along x, y, z (Å²) | f along x | f along y | f along z | Kind |
| --- | --- | --- | --- | --- | --- | --- | --- |
| 5.282 | V1 (Ag d 88% and F p 11%) | C1 (Pb p 55%, F p 21% and Ag s 12%) | 0.0031, 0.0006, 0.0054 | 0.0043 | 0.0009 | 0.0076 | weak |
| 5.347 | V1 (Ag d 88% and F p 11%) | C2 (Pb p 67% and F p 20%) | 0.0001, 0.0000, 0.0000 | 0.0002 | 0.0000 | 0.0000 | forbidden |
| 5.357 | V2 (Ag d 89% and F p 10%) | C1 (Pb p 55%, F p 21% and Ag s 12%) | 0.0004, 0.0010, 0.0005 | 0.0006 | 0.0014 | 0.0007 | weak |
| 5.422 | V2 (Ag d 89% and F p 10%) | C2 (Pb p 67% and F p 20%) | 0.0014, 0.0001, 0.0074 | 0.0020 | 0.0002 | 0.0105 | weak |
| 5.503 | V3 (Ag d 92%) | C1 (Pb p 55%, F p 21% and Ag s 12%) | 0.0017, 0.0019, 0.0000 | 0.0024 | 0.0027 | 0.0001 | weak |
| 5.565 | V4 (Ag d 93%) | C1 (Pb p 55%, F p 21% and Ag s 12%) | 0.0006, 0.0036, 0.0001 | 0.0009 | 0.0053 | 0.0002 | weak |
| 5.569 | V3 (Ag d 92%) | C2 (Pb p 67% and F p 20%) | 0.0001, 0.0070, 0.0003 | 0.0002 | 0.0102 | 0.0004 | weak |
| 5.599 | V1 (Ag d 88% and F p 11%) | C3 (Pb p 50%, F p 23% and Ag s 17%) | 0.0001, 0.0016, 0.0034 | 0.0001 | 0.0024 | 0.0050 | weak |
| 5.612 | V5 (Ag d 92%) | C1 (Pb p 55%, F p 21% and Ag s 12%) | 0.0008, 0.0031, 0.0000 | 0.0011 | 0.0045 | 0.0000 | weak |
| 5.630 | V4 (Ag d 93%) | C2 (Pb p 67% and F p 20%) | 0.0002, 0.0007, 0.0013 | 0.0003 | 0.0010 | 0.0019 | weak |
| 5.630 | V6 (Ag d 93%) | C1 (Pb p 55%, F p 21% and Ag s 12%) | 0.0016, 0.0020, 0.0006 | 0.0024 | 0.0029 | 0.0009 | weak |
| 5.674 | V2 (Ag d 89% and F p 10%) | C3 (Pb p 50%, F p 23% and Ag s 17%) | 0.0000, 0.0001, 0.0048 | 0.0000 | 0.0001 | 0.0072 | weak |

At Γ:

| ΔE (eV) | From | To | r² along x, y, z (Å²) | f along x | f along y | f along z | Kind |
| --- | --- | --- | --- | --- | --- | --- | --- |
| 4.809 | V1 (Ag d 89% and F p 11%) | C1 (Ag s 49%, F p 21% and F s 17%) | 0.0000, 0.0000, 0.0000 | 0.0000 | 0.0000 | 0.0000 | forbidden |
| 4.908 | V2 (Ag d 89%) | C1 (Ag s 49%, F p 21% and F s 17%) | 0.0011, 0.0011, 0.0041 | 0.0015 | 0.0014 | 0.0053 | weak |
| 5.020 | V3 (Ag d 92%) | C1 (Ag s 49%, F p 21% and F s 17%) | 0.0000, 0.0000, 0.0000 | 0.0000 | 0.0000 | 0.0000 | forbidden |
| 5.039 | V4 (Ag d 92%) | C1 (Ag s 49%, F p 21% and F s 17%) | 0.0023, 0.0000, 0.0006 | 0.0030 | 0.0000 | 0.0007 | weak |
| 5.134 | V5 (Ag d 94%) | C1 (Ag s 49%, F p 21% and F s 17%) | 0.0000, 0.0000, 0.0000 | 0.0000 | 0.0000 | 0.0000 | forbidden |
| 5.153 | V6 (Ag d 93%) | C1 (Ag s 49%, F p 21% and F s 17%) | 0.0021, 0.0000, 0.0001 | 0.0028 | 0.0001 | 0.0001 | weak |
| 5.192 | V7 (Ag d 94%) | C1 (Ag s 49%, F p 21% and F s 17%) | 0.0000, 0.0000, 0.0000 | 0.0000 | 0.0000 | 0.0000 | forbidden |
| 5.247 | V8 (Ag d 96%) | C1 (Ag s 49%, F p 21% and F s 17%) | 0.0003, 0.0011, 0.0016 | 0.0004 | 0.0016 | 0.0022 | weak |
| 5.280 | V9 (Ag d 96%) | C1 (Ag s 49%, F p 21% and F s 17%) | 0.0000, 0.0000, 0.0000 | 0.0000 | 0.0000 | 0.0000 | forbidden |
| 5.307 | V10 (Ag d 97%) | C1 (Ag s 49%, F p 21% and F s 17%) | 0.0001, 0.0000, 0.0003 | 0.0001 | 0.0001 | 0.0005 | forbidden |
| 5.592 | V1 (Ag d 89% and F p 11%) | C2+3 (Pb p 67% and F p 15%) | 0.0004, 0.0064, 0.0043 | 0.0007 | 0.0095 | 0.0063 | weak |
| 5.691 | V2 (Ag d 89%) | C2+3 (Pb p 67% and F p 15%) | 0.0009, 0.0227, 0.0002 | 0.0014 | 0.0340 | 0.0003 | weak |

The lowest transition, at (0, 0.333, 0.333), goes from Ag d 89% and F p 10% to Ag s 34%, Pb p 26%, F s 17% and F p 17%. It is weak, with f = 0.002 along z. None of the transitions listed is allowed.

#### The spectrum

These are rows of VASP's imaginary part, every 0.1 eV and then every 0.5, on the 5×3×3 mesh, from just under the gap, before any shift.

```
  frequency dependent IMAGINARY DIELECTRIC FUNCTION (independent particle, no local field effects) density-density
     E(ev)      X         Y         Z        XY        YZ        ZX
    4.400000    0.000000    0.000000    0.000000    0.000000    0.000000    0.000000
    4.500000    0.000000    0.000000    0.000000    0.000000    0.000000    0.000000
    4.600000    0.000000    0.000000    0.000000    0.000000    0.000000    0.000000
    4.700000    0.000938    0.000273    0.000797    0.000085    0.000128   -0.000234
    4.800000    0.009556    0.001441    0.004555   -0.000994    0.001613   -0.002762
    4.900000    0.029451    0.006705    0.017677   -0.008068    0.007283   -0.011836
    5.000000    0.045007    0.018477    0.021246   -0.012798    0.003083   -0.008278
    5.100000    0.049165    0.034666    0.021114   -0.009595   -0.002367   -0.002041
    5.200000    0.045938    0.058708    0.046853   -0.005747    0.000030   -0.010314
    5.300000    0.028571    0.079322    0.049623   -0.000832    0.000339   -0.001356
    5.400000    0.040626    0.157248    0.052487   -0.007926   -0.002555   -0.007514
    5.500000    0.047704    0.118743    0.042039    0.002214    0.003855   -0.012050
    5.600000    0.054222    0.264010    0.056192    0.013263   -0.030178   -0.015627
    5.700000    0.051207    0.176783    0.092397    0.018091    0.003753   -0.021007
    5.800000    0.071919    0.109388    0.095646    0.006884    0.007747   -0.030881
    5.900000    0.056906    0.092571    0.114727    0.005201   -0.011764   -0.032517
    6.000000    0.043613    0.088253    0.129274   -0.005426   -0.000051   -0.025369
    6.100000    0.064366    0.188419    0.168682   -0.002284   -0.018106   -0.022104
    6.200000    0.070826    0.185438    0.130379    0.008019    0.012330   -0.010103
    6.300000    0.076107    0.164541    0.113377    0.010654    0.018572   -0.016170
    6.400000    0.057602    0.087277    0.092222    0.002640    0.008924   -0.012345
    6.500000    0.055933    0.052050    0.062142   -0.006796    0.012811   -0.011643
    6.600000    0.041615    0.044165    0.067816   -0.005577    0.016457   -0.014524
    6.700000    0.028758    0.039224    0.051378   -0.000200    0.006387    0.001311
    6.800000    0.014674    0.023301    0.029077   -0.005476    0.003314    0.004206
    6.900000    0.004136    0.034394    0.048052   -0.000194    0.033458    0.002150
    7.000000    0.042792    0.198691    0.301789   -0.006760    0.193697    0.019199
    7.100000    0.240893    0.597270    0.248251    0.008091    0.251665    0.012395
    7.200000    0.653311    0.460279    0.174582    0.022744    0.154315    0.002683
    7.300000    1.476511    0.335243    0.184759   -0.077792    0.111258    0.015265
    7.400000    0.948492    0.251919    0.069646    0.069224    0.037718   -0.035100
    7.500000    1.498029    1.247295    0.579656    0.203703   -0.691950   -0.150126
    7.600000    1.902953    0.895924    0.487513    0.356191   -0.438800   -0.219490
    7.700000    0.932937    0.835990    0.368496    0.294115   -0.259694   -0.150507
    7.800000    1.363734    1.046867    0.371124    0.354900    0.090077    0.141899
    7.900000    1.821930    1.538014    0.636299    0.377487    0.020202    0.216906
    8.000000    2.999150    2.311621    1.238719   -0.149536   -0.211438    0.392827
    8.100000    3.119536    2.307483    1.826280   -0.249290    0.140156    0.044038
    8.200000    2.546974    2.246989    2.627347   -0.124817    0.290569   -0.119295
    8.300000    2.427340    2.665862    5.547754   -0.082965    0.480100    0.146795
    8.400000    2.169041    3.606219    5.815119   -0.187018   -0.327144    0.476754
    8.500000    2.112700    3.666658    5.247953   -0.248518    0.327737    0.118794
    8.600000    2.191887    4.104699    2.500770   -0.339580    0.926994   -0.434800
    8.700000    1.927584    2.380530    1.980764   -0.094414   -0.261997   -0.230992
    8.800000    2.153960    2.000309    2.009456   -0.262193   -0.272330   -0.018388
    8.900000    2.008761    2.200584    2.262341   -0.267305   -0.187052   -0.115932
    9.000000    1.893462    2.306514    2.261343   -0.159021   -0.488329   -0.026152
    9.100000    1.954211    1.827911    1.737301   -0.310783   -0.196842   -0.008036
    9.200000    1.346320    1.804285    1.752021   -0.160897   -0.249545   -0.112980
    9.300000    1.306729    1.625454    1.373767   -0.092764   -0.085959   -0.100757
    9.400000    1.405300    1.530954    1.407235   -0.013542    0.124146   -0.118260
    9.500000    1.664360    1.708098    1.678248   -0.100866   -0.021397    0.064801
    9.600000    1.645287    1.340333    1.301115    0.070322   -0.036540    0.203712
    9.700000    1.397847    1.255792    1.127817   -0.009877    0.111360    0.053945
    9.800000    1.307982    1.370685    1.246013   -0.028621   -0.001553    0.000119
    9.900000    1.430666    1.098858    1.085432   -0.049827    0.071102    0.026318
   10.000000    1.377844    1.014642    1.056556   -0.084601    0.004281   -0.074787
   10.100000    1.499883    1.092412    1.096878   -0.078789   -0.154898   -0.056161
   10.200000    1.607030    1.305097    1.185614   -0.013105   -0.076559    0.162301
   10.300000    1.312809    1.479199    1.225630   -0.016507    0.168348   -0.006619
   10.400000    1.308989    1.301031    0.946716   -0.033574    0.032753    0.111794
   10.500000    1.239325    1.262764    0.830794   -0.063495    0.095744    0.066213
   10.600000    1.099399    1.344699    0.867566   -0.093702    0.088866    0.001237
   10.700000    0.834108    1.059395    0.888139   -0.137298   -0.111557   -0.009230
   10.800000    0.894944    1.024833    1.031009   -0.135353    0.174178    0.016037
   10.900000    0.852569    0.763055    0.701354   -0.101830    0.097446   -0.047725
   11.000000    0.597972    0.550441    0.474419   -0.038839   -0.093013   -0.027178
   11.100000    0.624053    0.619753    0.577893   -0.021942   -0.121604   -0.012032
   11.200000    0.603256    0.611248    0.515742    0.021363   -0.097592   -0.025065
   11.300000    0.523175    0.598527    0.456296    0.104288   -0.045333   -0.042412
   11.400000    0.421144    0.455931    0.414307    0.074969   -0.029342   -0.011075
   11.500000    0.480426    0.548930    0.542479    0.035359   -0.036373    0.042283
   11.600000    0.498866    0.585123    1.050588   -0.042346    0.051404   -0.038040
   11.700000    0.641332    0.644312    1.055847   -0.023242    0.005678   -0.032717
   11.800000    0.489114    0.660189    1.187032    0.030636    0.068414    0.020785
   11.900000    0.676343    0.781285    1.421245   -0.066474    0.050529   -0.030744
   12.000000    0.677819    0.713803    1.374690    0.013683   -0.052477    0.025431
   12.100000    0.638948    0.698764    1.147307    0.046492   -0.075585   -0.026464
   12.200000    0.617455    0.618528    0.999416   -0.020578    0.012033   -0.049890
   12.300000    0.721693    0.583798    0.598521   -0.086242   -0.044864    0.001953
   12.400000    0.765863    0.657193    0.808881   -0.037480   -0.078790    0.023319
   12.500000    0.720918    0.789524    0.805648   -0.043622   -0.038390   -0.032942
   12.600000    0.862007    0.873698    0.915768   -0.018718    0.112701   -0.017942
   12.700000    0.842703    1.046897    0.800622    0.038448    0.093502    0.014790
   12.800000    0.950589    1.302218    0.927827    0.081478    0.036975   -0.017000
   12.900000    1.078242    1.153452    0.979209   -0.003454    0.008884   -0.038673
   13.000000    0.914945    0.952779    0.991617   -0.031000    0.039373   -0.031359
   13.100000    0.863937    0.852332    0.861480   -0.007822   -0.049720    0.002218
   13.200000    0.851156    0.911222    0.942628    0.040596   -0.061215   -0.048572
   13.300000    0.990205    0.858603    0.912242    0.065238   -0.004248   -0.024273
   13.400000    0.713862    0.730692    0.907381    0.041631   -0.028832   -0.021312
   13.500000    0.697893    0.805902    0.853693    0.058499   -0.035868    0.022669
   13.600000    0.936825    0.840989    0.749967   -0.012673    0.093271    0.033192
   13.700000    1.019552    0.886312    0.792213    0.004834    0.129165   -0.022506
   13.800000    0.917241    0.925743    0.792336   -0.011064    0.064467   -0.007991
   13.900000    0.925519    0.947228    0.795842    0.020460    0.100800    0.057048
   14.000000    0.800897    0.964154    0.775821   -0.022070    0.079264    0.029558
   14.100000    0.775296    0.936663    0.752130    0.007088    0.042206    0.016733
   14.200000    0.771636    0.924260    0.725213   -0.022973    0.008167    0.003549
   14.300000    0.797190    0.852831    0.741241    0.028981   -0.006833    0.007504
   14.400000    0.872498    0.898884    0.822014    0.027599   -0.014730    0.040620
   14.500000    0.779575    0.919977    0.757113    0.018139   -0.022952    0.056339
   14.600000    0.804896    1.012376    0.778901    0.038773   -0.027404    0.046185
   15.000000    1.032384    0.937814    0.808941   -0.007916   -0.039733    0.040457
   15.500000    0.942961    1.095118    1.105464    0.030393    0.104387   -0.023900
   16.000000    1.054268    1.230451    1.205812   -0.077376    0.047000    0.042249
   16.500000    1.354824    1.467015    1.229555   -0.030924   -0.027146   -0.003674
   17.000000    1.300962    1.567902    1.319267    0.011219    0.031003   -0.029002
   17.500000    1.603909    1.423352    1.641817    0.102986    0.001686    0.070730
   18.000000    1.603581    1.537399    1.766393   -0.132638   -0.023899    0.034556
   18.500000    1.589974    1.544622    1.571418    0.018561   -0.035336   -0.110237
   19.000000    1.845220    1.457602    1.384914   -0.028328   -0.008791   -0.131700
   19.500000    1.485312    1.237972    1.329065   -0.037169   -0.024827    0.004815
   20.000000    1.470667    1.425884    1.446411   -0.010933    0.003815   -0.021465
   20.500000    1.498695    1.304471    1.462702   -0.038793   -0.002162    0.040139
   21.000000    1.457310    1.304013    1.410447    0.015440   -0.034467   -0.013123
   21.500000    1.372810    1.293490    1.465500    0.017871   -0.138370   -0.053219
   22.000000    1.465865    1.485862    1.576553    0.022526   -0.029689   -0.007938
   22.500000    1.143593    1.191283    1.134101    0.065380    0.036731    0.001217
   23.000000    1.073203    1.142090    1.039128    0.027438    0.037770   -0.017177
```

Every transition under 30 eV was moved up by the 1.584 eV that brings the gap to HSE06's, with its dipole kept, and ε₁ was found again. That takes the mean static permittivity from 2.15 to 2.03, with principal values from 2.02 to 2.04.

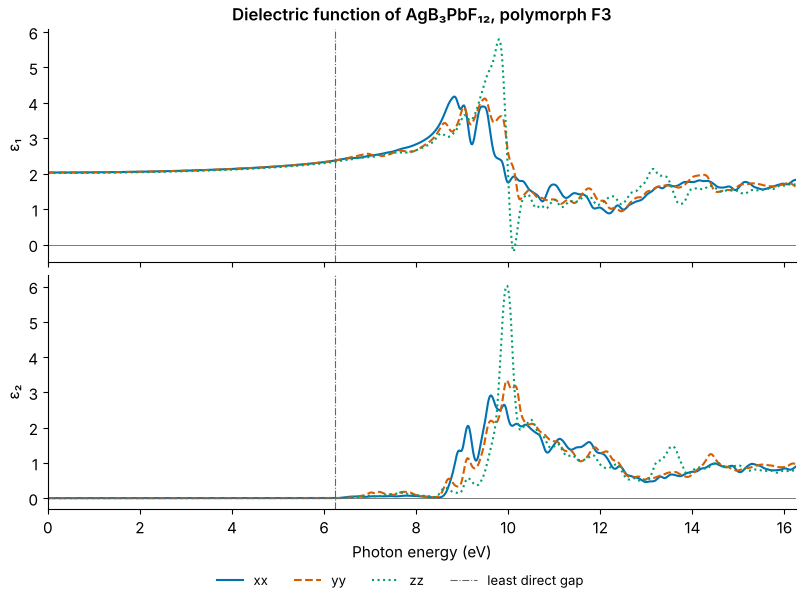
The real (top) and imaginary (bottom) diagonal parts of the dielectric tensor from independent transitions in r²SCAN+rVV10, moved up by 1.58 eV to HSE06's gap, smoothed by 0.05 eV.

The table gives the tensor that results, in the axes above, each value as a mean over 0.02 eV. The complex index is n + ik = √ε, the absorption coefficient is α = 4πk/λ, and the reflectance face on is |(√ε − 1)/(√ε + 1)|². In the table n, k and α are those of the mean of the tensor's diagonal, and R is the mean over its three principal polarisations.

| Energy (eV) | ε₁ xx | ε₁ yy | ε₁ zz | ε₁ xy | ε₁ xz | ε₁ yz | ε₂ xx | ε₂ yy | ε₂ zz | ε₂ xy | ε₂ xz | ε₂ yz | n | k | α (1/µm) | R (%) |
| --- | --- | --- | --- | --- | --- | --- | --- | --- | --- | --- | --- | --- | --- | --- | --- | --- |
| 0.0 | 2.03 | 2.03 | 2.02 | -0.01 | 0.00 | 0.00 | 0.00 | 0.00 | 0.00 | 0.00 | 0.00 | 0.00 | 1.424 | 0.000 | 0.00 | 3.1 |
| 0.5 | 2.03 | 2.03 | 2.02 | -0.01 | 0.00 | 0.00 | 0.00 | 0.00 | 0.00 | 0.00 | 0.00 | 0.00 | 1.424 | 0.000 | 0.00 | 3.1 |
| 1.0 | 2.04 | 2.04 | 2.02 | -0.01 | 0.00 | 0.00 | 0.00 | 0.00 | 0.00 | 0.00 | 0.00 | 0.00 | 1.426 | 0.000 | 0.00 | 3.1 |
| 1.5 | 2.04 | 2.04 | 2.03 | -0.01 | 0.00 | 0.00 | 0.00 | 0.00 | 0.00 | 0.00 | 0.00 | 0.00 | 1.428 | 0.000 | 0.00 | 3.1 |
| 2.0 | 2.05 | 2.05 | 2.04 | -0.01 | 0.00 | 0.00 | 0.00 | 0.00 | 0.00 | 0.00 | 0.00 | 0.00 | 1.432 | 0.000 | 0.00 | 3.2 |
| 2.5 | 2.07 | 2.07 | 2.05 | -0.01 | 0.00 | 0.00 | 0.00 | 0.00 | 0.00 | 0.00 | 0.00 | 0.00 | 1.436 | 0.000 | 0.00 | 3.2 |
| 3.0 | 2.09 | 2.08 | 2.07 | -0.01 | 0.00 | 0.00 | 0.00 | 0.00 | 0.00 | 0.00 | 0.00 | 0.00 | 1.442 | 0.000 | 0.00 | 3.3 |
| 3.5 | 2.11 | 2.11 | 2.09 | -0.01 | 0.00 | 0.00 | 0.00 | 0.00 | 0.00 | 0.00 | 0.00 | 0.00 | 1.449 | 0.000 | 0.00 | 3.4 |
| 4.0 | 2.13 | 2.13 | 2.12 | -0.01 | 0.00 | 0.00 | 0.00 | 0.00 | 0.00 | 0.00 | 0.00 | 0.00 | 1.458 | 0.000 | 0.00 | 3.5 |
| 4.5 | 2.17 | 2.17 | 2.15 | -0.01 | 0.00 | 0.00 | 0.00 | 0.00 | 0.00 | 0.00 | 0.00 | 0.00 | 1.469 | 0.000 | 0.00 | 3.6 |
| 5.0 | 2.21 | 2.21 | 2.18 | -0.01 | 0.00 | 0.00 | 0.00 | 0.00 | 0.00 | 0.00 | 0.00 | 0.00 | 1.483 | 0.000 | 0.00 | 3.8 |
| 5.3 | 2.24 | 2.24 | 2.21 | -0.01 | 0.00 | 0.00 | 0.00 | 0.00 | 0.00 | 0.00 | 0.00 | 0.00 | 1.493 | 0.000 | 0.00 | 3.9 |
| 5.4 | 2.25 | 2.25 | 2.22 | -0.01 | 0.00 | 0.00 | 0.00 | 0.00 | 0.00 | 0.00 | 0.00 | 0.00 | 1.496 | 0.000 | 0.00 | 4.0 |
| 5.5 | 2.26 | 2.26 | 2.23 | -0.01 | 0.00 | 0.00 | 0.00 | 0.00 | 0.00 | 0.00 | 0.00 | 0.00 | 1.500 | 0.000 | 0.00 | 4.0 |
| 5.6 | 2.27 | 2.27 | 2.24 | -0.01 | 0.00 | 0.00 | 0.00 | 0.00 | 0.00 | 0.00 | 0.00 | 0.00 | 1.504 | 0.000 | 0.00 | 4.0 |
| 5.7 | 2.28 | 2.28 | 2.26 | -0.01 | 0.00 | 0.00 | 0.00 | 0.00 | 0.00 | 0.00 | 0.00 | 0.00 | 1.508 | 0.000 | 0.00 | 4.1 |
| 5.8 | 2.30 | 2.30 | 2.27 | -0.01 | 0.00 | 0.00 | 0.00 | 0.00 | 0.00 | 0.00 | 0.00 | 0.00 | 1.512 | 0.000 | 0.00 | 4.2 |
| 5.9 | 2.31 | 2.31 | 2.28 | -0.01 | 0.00 | 0.00 | 0.00 | 0.00 | 0.00 | 0.00 | 0.00 | 0.00 | 1.517 | 0.000 | 0.00 | 4.2 |
| 6.0 | 2.33 | 2.33 | 2.30 | -0.01 | 0.00 | 0.00 | 0.00 | 0.00 | 0.00 | 0.00 | 0.00 | 0.00 | 1.522 | 0.000 | 0.00 | 4.3 |
| 6.1 | 2.34 | 2.34 | 2.31 | -0.01 | 0.00 | 0.00 | 0.00 | 0.00 | 0.00 | 0.00 | 0.00 | 0.00 | 1.527 | 0.000 | 0.00 | 4.4 |
| 6.2 | 2.36 | 2.36 | 2.33 | -0.01 | 0.00 | 0.00 | 0.00 | 0.00 | 0.00 | 0.00 | 0.00 | 0.00 | 1.534 | 0.000 | 0.00 | 4.4 |
| 6.3 | 2.39 | 2.38 | 2.35 | -0.01 | -0.01 | 0.00 | 0.00 | 0.00 | 0.00 | 0.00 | 0.00 | 0.00 | 1.541 | 0.000 | 0.02 | 4.5 |
| 6.4 | 2.41 | 2.41 | 2.37 | -0.01 | -0.01 | 0.00 | 0.01 | 0.00 | 0.01 | 0.00 | 0.00 | 0.00 | 1.549 | 0.002 | 0.13 | 4.6 |
| 6.5 | 2.43 | 2.44 | 2.39 | -0.01 | -0.01 | 0.00 | 0.03 | 0.01 | 0.02 | -0.01 | -0.01 | 0.01 | 1.556 | 0.006 | 0.41 | 4.7 |
| 6.6 | 2.44 | 2.47 | 2.40 | 0.00 | 0.00 | -0.01 | 0.04 | 0.02 | 0.02 | -0.01 | -0.01 | 0.00 | 1.561 | 0.009 | 0.60 | 4.8 |
| 6.7 | 2.44 | 2.50 | 2.43 | 0.00 | -0.01 | 0.00 | 0.05 | 0.04 | 0.02 | -0.01 | 0.00 | 0.00 | 1.568 | 0.012 | 0.80 | 4.9 |
| 6.8 | 2.46 | 2.53 | 2.46 | 0.00 | -0.01 | 0.00 | 0.05 | 0.06 | 0.05 | -0.01 | -0.01 | 0.00 | 1.575 | 0.017 | 1.17 | 5.0 |
| 6.9 | 2.48 | 2.55 | 2.47 | 0.00 | -0.01 | 0.00 | 0.03 | 0.08 | 0.05 | 0.00 | 0.00 | 0.00 | 1.581 | 0.017 | 1.18 | 5.1 |
| 7.0 | 2.52 | 2.57 | 2.48 | 0.00 | -0.01 | -0.01 | 0.05 | 0.19 | 0.07 | -0.01 | -0.01 | -0.01 | 1.588 | 0.032 | 2.28 | 5.2 |
| 7.1 | 2.52 | 2.51 | 2.48 | 0.02 | 0.00 | 0.00 | 0.05 | 0.12 | 0.04 | 0.01 | -0.01 | 0.00 | 1.582 | 0.021 | 1.52 | 5.1 |
| 7.2 | 2.55 | 2.51 | 2.54 | -0.01 | 0.00 | 0.01 | 0.06 | 0.25 | 0.06 | 0.01 | -0.02 | -0.02 | 1.591 | 0.039 | 2.84 | 5.2 |
| 7.3 | 2.57 | 2.48 | 2.54 | 0.00 | 0.00 | 0.01 | 0.05 | 0.12 | 0.08 | 0.01 | -0.02 | 0.00 | 1.591 | 0.026 | 1.92 | 5.2 |
| 7.4 | 2.59 | 2.54 | 2.58 | 0.00 | 0.00 | -0.02 | 0.06 | 0.10 | 0.10 | 0.01 | -0.03 | 0.00 | 1.603 | 0.027 | 2.04 | 5.4 |
| 7.5 | 2.62 | 2.58 | 2.58 | -0.01 | 0.02 | 0.01 | 0.05 | 0.09 | 0.11 | 0.00 | -0.03 | -0.01 | 1.611 | 0.027 | 2.04 | 5.5 |
| 7.6 | 2.67 | 2.68 | 2.61 | 0.00 | 0.02 | 0.00 | 0.05 | 0.11 | 0.13 | -0.01 | -0.02 | -0.01 | 1.629 | 0.030 | 2.27 | 5.7 |
| 7.7 | 2.71 | 2.63 | 2.57 | 0.00 | 0.02 | 0.04 | 0.07 | 0.18 | 0.15 | 0.00 | -0.02 | 0.00 | 1.625 | 0.041 | 3.17 | 5.7 |
| 7.8 | 2.74 | 2.63 | 2.59 | 0.01 | 0.01 | 0.02 | 0.07 | 0.18 | 0.12 | 0.01 | -0.02 | 0.02 | 1.630 | 0.038 | 3.02 | 5.8 |
| 7.9 | 2.77 | 2.60 | 2.62 | 0.00 | 0.03 | 0.01 | 0.07 | 0.15 | 0.11 | 0.01 | -0.01 | 0.02 | 1.633 | 0.033 | 2.65 | 5.8 |
| 8.0 | 2.83 | 2.66 | 2.67 | -0.01 | 0.02 | 0.01 | 0.06 | 0.08 | 0.10 | 0.00 | -0.02 | 0.02 | 1.649 | 0.024 | 1.92 | 6.0 |
| 8.1 | 2.88 | 2.73 | 2.71 | 0.00 | 0.02 | 0.01 | 0.05 | 0.05 | 0.06 | -0.01 | -0.01 | 0.01 | 1.666 | 0.016 | 1.35 | 6.2 |
| 8.2 | 2.97 | 2.82 | 2.77 | 0.01 | 0.03 | 0.01 | 0.04 | 0.04 | 0.07 | 0.00 | -0.01 | 0.01 | 1.689 | 0.015 | 1.24 | 6.6 |
| 8.3 | 3.05 | 2.91 | 2.83 | 0.01 | 0.03 | 0.02 | 0.03 | 0.04 | 0.05 | 0.00 | 0.00 | 0.01 | 1.712 | 0.011 | 0.92 | 6.9 |
| 8.4 | 3.18 | 3.03 | 2.93 | 0.01 | 0.02 | 0.04 | 0.02 | 0.03 | 0.03 | -0.01 | 0.01 | 0.00 | 1.746 | 0.007 | 0.60 | 7.4 |
| 8.5 | 3.37 | 3.23 | 3.15 | 0.02 | 0.03 | 0.12 | 0.01 | 0.05 | 0.09 | 0.00 | 0.00 | 0.05 | 1.802 | 0.013 | 1.14 | 8.2 |
| 8.6 | 3.62 | 3.49 | 3.11 | 0.03 | 0.02 | 0.08 | 0.05 | 0.26 | 0.31 | -0.01 | 0.02 | 0.22 | 1.847 | 0.057 | 4.98 | 8.9 |
| 8.7 | 3.98 | 3.31 | 3.01 | 0.06 | 0.00 | -0.13 | 0.31 | 0.61 | 0.24 | 0.01 | 0.01 | 0.24 | 1.857 | 0.104 | 9.16 | 9.1 |
| 8.8 | 4.14 | 3.12 | 3.11 | 0.03 | -0.01 | -0.23 | 0.71 | 0.38 | 0.16 | 0.01 | 0.00 | 0.13 | 1.863 | 0.111 | 9.91 | 9.2 |
| 8.9 | 4.12 | 3.39 | 3.27 | 0.15 | 0.01 | -0.29 | 1.49 | 0.33 | 0.17 | -0.05 | 0.03 | 0.10 | 1.903 | 0.174 | 15.72 | 10.1 |
| 9.0 | 3.81 | 3.90 | 3.62 | 0.15 | -0.07 | -0.56 | 0.88 | 0.32 | 0.11 | 0.07 | -0.04 | -0.01 | 1.947 | 0.113 | 10.28 | 10.5 |
| 9.1 | 3.88 | 3.70 | 3.63 | 0.34 | -0.12 | -0.24 | 1.69 | 1.33 | 0.62 | 0.30 | -0.20 | -0.74 | 1.958 | 0.311 | 28.65 | 11.7 |
| 9.2 | 2.52 | 3.34 | 3.48 | -0.04 | 0.18 | 0.25 | 1.62 | 0.86 | 0.46 | 0.35 | -0.20 | -0.40 | 1.785 | 0.274 | 25.52 | 9.6 |
| 9.3 | 3.28 | 3.64 | 3.72 | -0.10 | 0.30 | 0.40 | 0.94 | 0.84 | 0.36 | 0.28 | -0.14 | -0.20 | 1.892 | 0.187 | 17.67 | 10.1 |
| 9.4 | 4.12 | 4.08 | 4.22 | -0.06 | 0.38 | 0.26 | 1.60 | 1.19 | 0.43 | 0.44 | 0.20 | 0.10 | 2.051 | 0.262 | 24.91 | 12.6 |
| 9.5 | 4.02 | 4.25 | 4.63 | -0.56 | 0.22 | 0.11 | 1.99 | 1.61 | 0.70 | 0.34 | 0.25 | 0.03 | 2.101 | 0.341 | 32.81 | 14.0 |
| 9.6 | 3.16 | 3.57 | 4.92 | -0.60 | -0.07 | 0.16 | 3.01 | 2.27 | 1.31 | -0.22 | 0.40 | -0.23 | 2.043 | 0.537 | 52.29 | 15.1 |
| 9.7 | 2.22 | 3.18 | 5.17 | -0.03 | -0.22 | 0.37 | 2.52 | 2.00 | 1.73 | -0.03 | -0.01 | 0.17 | 1.951 | 0.534 | 52.53 | 14.0 |
| 9.8 | 2.32 | 3.57 | 6.03 | -0.37 | 0.15 | 0.26 | 2.54 | 2.36 | 3.19 | -0.23 | -0.11 | 0.50 | 2.094 | 0.643 | 63.88 | 16.2 |
| 9.9 | 2.49 | 3.78 | 4.88 | -0.18 | 0.54 | -0.48 | 2.93 | 2.84 | 5.70 | -0.15 | 0.49 | 0.37 | 2.127 | 0.898 | 90.15 | 19.2 |
| 10.0 | 1.64 | 2.18 | 2.14 | -0.06 | -0.57 | 0.39 | 2.09 | 3.47 | 6.20 | -0.04 | 0.40 | -0.25 | 1.786 | 1.097 | 111.21 | 19.4 |
| 10.1 | 1.91 | 2.14 | -1.06 | -0.13 | -0.52 | -0.03 | 2.03 | 3.35 | 3.96 | -0.21 | 0.00 | 0.35 | 1.461 | 1.065 | 109.07 | 21.1 |
| 10.2 | 1.81 | 1.05 | 0.30 | 0.04 | -0.19 | -0.75 | 2.17 | 3.88 | 2.24 | -0.29 | -0.43 | 0.79 | 1.416 | 0.976 | 100.86 | 16.7 |
| 10.3 | 1.87 | 1.42 | 1.39 | -0.19 | -0.03 | -0.40 | 1.97 | 2.27 | 2.05 | -0.12 | -0.23 | -0.21 | 1.444 | 0.725 | 75.69 | 11.3 |
| 10.4 | 1.63 | 1.48 | 1.44 | -0.09 | 0.01 | -0.23 | 2.15 | 1.99 | 2.04 | -0.26 | -0.01 | -0.28 | 1.428 | 0.721 | 76.04 | 10.9 |
| 10.5 | 1.49 | 1.47 | 1.25 | 0.04 | 0.08 | -0.11 | 1.95 | 2.15 | 2.38 | -0.24 | -0.05 | -0.13 | 1.411 | 0.765 | 81.46 | 11.8 |
| 10.6 | 1.38 | 1.29 | 0.89 | -0.03 | 0.04 | 0.02 | 1.85 | 2.09 | 2.02 | -0.14 | -0.02 | -0.37 | 1.323 | 0.751 | 80.63 | 11.2 |
| 10.7 | 1.20 | 1.35 | 1.20 | 0.08 | -0.06 | -0.04 | 1.86 | 1.86 | 1.78 | -0.28 | -0.04 | -0.24 | 1.318 | 0.696 | 75.49 | 10.0 |
| 10.8 | 1.25 | 1.25 | 0.94 | 0.16 | 0.02 | 0.24 | 1.28 | 1.80 | 1.73 | -0.15 | -0.10 | -0.18 | 1.248 | 0.642 | 70.32 | 8.9 |
| 10.9 | 1.65 | 1.30 | 1.13 | 0.16 | 0.05 | 0.24 | 1.29 | 1.62 | 1.37 | -0.08 | -0.09 | -0.05 | 1.291 | 0.552 | 60.96 | 7.4 |
| 11.0 | 1.71 | 1.30 | 1.28 | 0.03 | 0.16 | 0.13 | 1.45 | 1.55 | 1.43 | -0.02 | -0.11 | 0.11 | 1.321 | 0.559 | 62.34 | 7.5 |
| 11.1 | 1.61 | 1.15 | 1.12 | 0.15 | 0.24 | 0.07 | 1.74 | 1.64 | 1.65 | -0.04 | 0.12 | 0.02 | 1.306 | 0.642 | 72.25 | 9.1 |
| 11.2 | 1.35 | 1.20 | 1.07 | 0.04 | -0.02 | 0.14 | 1.66 | 1.33 | 1.28 | 0.08 | 0.21 | -0.01 | 1.240 | 0.574 | 65.15 | 7.3 |
| 11.3 | 1.32 | 1.31 | 1.23 | -0.03 | -0.06 | -0.01 | 1.39 | 1.29 | 1.14 | 0.02 | 0.06 | 0.08 | 1.245 | 0.513 | 58.70 | 6.1 |
| 11.4 | 1.49 | 1.18 | 1.23 | -0.02 | -0.01 | 0.06 | 1.33 | 1.35 | 1.23 | -0.03 | -0.01 | 0.02 | 1.254 | 0.520 | 60.10 | 6.3 |
| 11.5 | 1.44 | 1.21 | 1.22 | -0.02 | -0.04 | -0.01 | 1.51 | 1.10 | 1.10 | -0.08 | 0.04 | 0.04 | 1.240 | 0.498 | 58.09 | 5.8 |
| 11.6 | 1.46 | 1.44 | 1.31 | 0.01 | -0.05 | -0.11 | 1.45 | 1.03 | 1.06 | -0.07 | -0.08 | -0.02 | 1.273 | 0.464 | 54.50 | 5.4 |
| 11.7 | 1.38 | 1.57 | 1.36 | 0.05 | 0.19 | 0.05 | 1.51 | 1.10 | 1.09 | -0.06 | -0.01 | -0.17 | 1.291 | 0.478 | 56.69 | 5.8 |
| 11.8 | 1.07 | 1.59 | 1.35 | 0.05 | -0.04 | 0.25 | 1.59 | 1.32 | 1.18 | 0.02 | 0.11 | -0.01 | 1.274 | 0.534 | 63.91 | 6.9 |
| 11.9 | 1.00 | 1.32 | 1.09 | 0.02 | 0.04 | 0.09 | 1.29 | 1.50 | 1.19 | 0.00 | 0.02 | 0.20 | 1.201 | 0.552 | 66.53 | 6.7 |
| 12.0 | 1.06 | 1.21 | 1.16 | -0.09 | 0.02 | 0.04 | 1.25 | 1.28 | 0.91 | -0.08 | 0.12 | 0.05 | 1.175 | 0.488 | 59.33 | 5.4 |
| 12.1 | 0.94 | 1.28 | 1.22 | -0.01 | -0.08 | 0.01 | 1.21 | 1.33 | 0.81 | -0.06 | 0.05 | 0.09 | 1.172 | 0.475 | 58.28 | 5.4 |
| 12.2 | 0.84 | 0.94 | 1.34 | -0.04 | -0.09 | -0.07 | 1.05 | 1.29 | 0.88 | -0.10 | -0.01 | 0.11 | 1.124 | 0.476 | 58.87 | 5.5 |
| 12.3 | 0.99 | 1.09 | 1.39 | 0.01 | -0.02 | 0.09 | 0.82 | 1.07 | 0.93 | -0.14 | 0.03 | -0.08 | 1.150 | 0.409 | 50.94 | 4.1 |
| 12.4 | 1.18 | 0.99 | 1.16 | 0.10 | -0.05 | -0.01 | 1.02 | 1.07 | 0.97 | -0.09 | 0.03 | 0.22 | 1.143 | 0.446 | 56.06 | 4.7 |
| 12.5 | 0.95 | 0.95 | 1.14 | 0.08 | -0.05 | -0.20 | 0.82 | 0.75 | 0.64 | -0.13 | -0.04 | 0.06 | 1.063 | 0.346 | 43.86 | 3.2 |
| 12.6 | 1.12 | 1.10 | 1.34 | 0.17 | -0.04 | -0.11 | 0.60 | 0.56 | 0.47 | -0.03 | -0.03 | -0.09 | 1.117 | 0.244 | 31.11 | 1.8 |
| 12.7 | 1.14 | 1.22 | 1.52 | 0.12 | 0.00 | -0.06 | 0.59 | 0.57 | 0.58 | -0.01 | -0.02 | -0.11 | 1.165 | 0.249 | 32.02 | 2.0 |
| 12.8 | 1.22 | 1.35 | 1.50 | 0.14 | -0.01 | 0.02 | 0.57 | 0.62 | 0.49 | 0.02 | -0.02 | -0.09 | 1.189 | 0.236 | 30.66 | 2.0 |
| 12.9 | 1.25 | 1.31 | 1.72 | 0.08 | 0.01 | 0.01 | 0.49 | 0.57 | 0.48 | 0.11 | -0.06 | -0.06 | 1.213 | 0.213 | 27.82 | 2.0 |
| 13.0 | 1.41 | 1.53 | 1.80 | 0.01 | 0.04 | 0.03 | 0.42 | 0.47 | 0.42 | 0.07 | 0.00 | -0.03 | 1.268 | 0.173 | 22.75 | 2.0 |
| 13.1 | 1.46 | 1.48 | 2.11 | -0.02 | 0.00 | 0.09 | 0.47 | 0.53 | 0.60 | 0.02 | 0.05 | -0.01 | 1.314 | 0.202 | 26.82 | 2.7 |
| 13.2 | 1.59 | 1.60 | 2.08 | 0.02 | -0.03 | 0.00 | 0.48 | 0.59 | 1.05 | -0.03 | -0.02 | 0.01 | 1.351 | 0.262 | 35.10 | 3.5 |
| 13.3 | 1.62 | 1.65 | 1.91 | 0.10 | 0.03 | 0.07 | 0.72 | 0.67 | 1.05 | 0.03 | -0.02 | 0.04 | 1.347 | 0.302 | 40.67 | 3.8 |
| 13.4 | 1.64 | 1.67 | 1.91 | -0.02 | 0.00 | 0.01 | 0.51 | 0.66 | 1.17 | 0.03 | 0.03 | 0.07 | 1.352 | 0.289 | 39.30 | 3.8 |
| 13.5 | 1.68 | 1.62 | 1.83 | 0.00 | 0.01 | -0.08 | 0.68 | 0.74 | 1.41 | -0.05 | -0.02 | 0.05 | 1.354 | 0.349 | 47.70 | 4.4 |
| 13.6 | 1.63 | 1.67 | 1.47 | 0.05 | -0.02 | -0.13 | 0.67 | 0.74 | 1.50 | 0.03 | 0.03 | -0.10 | 1.314 | 0.369 | 50.87 | 4.5 |
| 13.7 | 1.66 | 1.60 | 1.08 | -0.03 | -0.05 | 0.09 | 0.64 | 0.71 | 1.09 | 0.03 | -0.03 | -0.06 | 1.247 | 0.325 | 45.18 | 3.7 |
| 13.8 | 1.77 | 1.67 | 1.10 | -0.05 | 0.02 | 0.05 | 0.64 | 0.63 | 0.92 | -0.02 | -0.05 | 0.02 | 1.264 | 0.288 | 40.30 | 3.3 |
| 13.9 | 1.75 | 1.76 | 1.46 | 0.04 | 0.00 | 0.02 | 0.72 | 0.58 | 0.62 | -0.07 | -0.01 | -0.04 | 1.311 | 0.245 | 34.56 | 3.0 |
| 14.0 | 1.77 | 1.92 | 1.58 | 0.03 | -0.03 | 0.06 | 0.76 | 0.68 | 0.81 | -0.04 | 0.01 | -0.08 | 1.354 | 0.278 | 39.42 | 3.7 |
| 14.1 | 1.80 | 1.94 | 1.60 | 0.05 | -0.01 | 0.15 | 0.73 | 0.81 | 0.83 | -0.04 | -0.04 | 0.00 | 1.365 | 0.289 | 41.36 | 3.9 |
| 14.2 | 1.79 | 1.98 | 1.55 | 0.08 | 0.01 | 0.07 | 0.87 | 0.92 | 0.91 | -0.03 | -0.01 | 0.12 | 1.371 | 0.328 | 47.22 | 4.3 |
| 14.3 | 1.80 | 1.98 | 1.59 | 0.09 | -0.02 | -0.04 | 0.85 | 1.05 | 0.79 | 0.05 | 0.00 | 0.06 | 1.377 | 0.324 | 46.97 | 4.3 |
| 14.4 | 1.75 | 1.72 | 1.67 | -0.01 | 0.00 | -0.02 | 0.97 | 1.33 | 0.98 | 0.06 | -0.02 | 0.02 | 1.368 | 0.399 | 58.17 | 5.1 |
| 14.5 | 1.65 | 1.45 | 1.62 | -0.02 | -0.02 | 0.02 | 1.02 | 1.08 | 0.98 | -0.01 | -0.05 | 0.04 | 1.314 | 0.391 | 57.49 | 4.6 |
| 14.6 | 1.61 | 1.49 | 1.45 | 0.04 | 0.03 | -0.07 | 0.92 | 0.95 | 0.94 | -0.02 | -0.03 | 0.01 | 1.285 | 0.364 | 53.93 | 4.0 |
| 14.7 | 1.61 | 1.54 | 1.51 | 0.07 | 0.01 | 0.00 | 0.87 | 0.85 | 0.86 | 0.00 | 0.01 | -0.05 | 1.289 | 0.334 | 49.79 | 3.7 |
| 14.8 | 1.66 | 1.49 | 1.50 | 0.06 | 0.01 | 0.04 | 0.87 | 0.88 | 0.93 | 0.04 | -0.04 | -0.05 | 1.293 | 0.345 | 51.77 | 3.8 |
| 14.9 | 1.50 | 1.56 | 1.53 | 0.02 | 0.06 | 0.02 | 0.93 | 0.83 | 0.91 | 0.08 | -0.03 | -0.02 | 1.285 | 0.347 | 52.35 | 3.8 |
| 15.0 | 1.60 | 1.68 | 1.52 | 0.02 | 0.04 | 0.03 | 0.73 | 0.77 | 0.97 | 0.05 | -0.03 | -0.05 | 1.304 | 0.317 | 48.13 | 3.6 |
| 15.1 | 1.80 | 1.72 | 1.46 | -0.02 | 0.03 | 0.15 | 0.75 | 0.84 | 0.87 | 0.06 | 0.02 | -0.01 | 1.324 | 0.309 | 47.28 | 3.8 |
| 15.2 | 1.74 | 1.69 | 1.47 | -0.01 | 0.01 | 0.11 | 0.90 | 0.84 | 0.74 | -0.01 | 0.02 | 0.11 | 1.315 | 0.314 | 48.35 | 3.6 |
| 15.3 | 1.65 | 1.73 | 1.57 | -0.03 | 0.01 | 0.02 | 1.01 | 0.90 | 0.82 | -0.02 | -0.02 | 0.12 | 1.330 | 0.343 | 53.22 | 4.1 |
| 15.4 | 1.61 | 1.73 | 1.54 | 0.01 | 0.06 | 0.01 | 0.91 | 0.94 | 0.80 | -0.01 | 0.00 | 0.07 | 1.318 | 0.335 | 52.26 | 3.9 |
| 15.5 | 1.54 | 1.69 | 1.53 | 0.00 | 0.01 | 0.01 | 0.90 | 0.94 | 0.79 | 0.03 | 0.04 | 0.12 | 1.304 | 0.336 | 52.84 | 3.8 |
| 15.6 | 1.59 | 1.63 | 1.58 | 0.01 | 0.02 | -0.05 | 0.84 | 0.95 | 0.79 | -0.02 | 0.03 | 0.08 | 1.307 | 0.328 | 51.79 | 3.7 |
| 15.7 | 1.62 | 1.65 | 1.60 | 0.01 | 0.00 | -0.08 | 0.78 | 0.94 | 0.78 | 0.01 | 0.01 | 0.03 | 1.312 | 0.319 | 50.73 | 3.7 |
| 15.8 | 1.67 | 1.64 | 1.56 | 0.03 | 0.01 | -0.08 | 0.78 | 0.92 | 0.69 | -0.02 | 0.00 | -0.02 | 1.309 | 0.304 | 48.68 | 3.5 |
| 15.9 | 1.69 | 1.68 | 1.67 | 0.03 | 0.06 | -0.04 | 0.79 | 0.86 | 0.74 | 0.03 | 0.02 | 0.00 | 1.330 | 0.300 | 48.29 | 3.6 |
| 16.0 | 1.72 | 1.68 | 1.62 | -0.01 | 0.05 | -0.01 | 0.88 | 0.87 | 0.78 | 0.01 | 0.05 | 0.00 | 1.331 | 0.317 | 51.37 | 3.8 |
| 16.1 | 1.71 | 1.77 | 1.72 | 0.03 | 0.00 | -0.02 | 0.79 | 0.94 | 0.79 | 0.03 | 0.05 | -0.03 | 1.353 | 0.310 | 50.56 | 3.9 |
| 16.2 | 1.84 | 1.67 | 1.69 | -0.02 | 0.02 | 0.05 | 0.85 | 1.01 | 0.78 | 0.02 | 0.04 | -0.01 | 1.356 | 0.323 | 53.08 | 4.1 |
| 16.5 | 1.69 | 1.78 | 1.80 | -0.02 | -0.06 | -0.02 | 0.94 | 0.90 | 0.82 | 0.03 | 0.02 | -0.01 | 1.364 | 0.326 | 54.48 | 4.2 |
| 17.0 | 1.82 | 1.84 | 1.91 | 0.01 | -0.05 | 0.08 | 0.92 | 1.06 | 0.97 | 0.00 | -0.02 | 0.01 | 1.407 | 0.350 | 60.32 | 4.9 |
| 17.5 | 1.89 | 1.85 | 1.82 | -0.02 | 0.03 | 0.00 | 1.09 | 1.24 | 1.15 | -0.07 | 0.01 | 0.05 | 1.422 | 0.409 | 72.49 | 5.7 |
| 18.0 | 1.89 | 1.68 | 1.73 | 0.05 | -0.04 | -0.06 | 1.27 | 1.31 | 1.19 | -0.01 | -0.02 | 0.01 | 1.402 | 0.449 | 81.86 | 6.1 |
| 18.5 | 1.80 | 1.51 | 1.69 | 0.09 | 0.00 | -0.04 | 1.39 | 1.56 | 1.43 | -0.01 | -0.06 | -0.02 | 1.393 | 0.523 | 98.15 | 7.2 |
| 19.0 | 1.63 | 1.42 | 1.76 | -0.01 | -0.01 | 0.02 | 1.53 | 1.36 | 1.50 | 0.05 | 0.08 | -0.02 | 1.373 | 0.532 | 102.52 | 7.2 |
| 19.5 | 1.46 | 1.36 | 1.32 | -0.09 | -0.11 | -0.12 | 1.56 | 1.55 | 1.70 | -0.07 | 0.03 | 0.03 | 1.322 | 0.605 | 119.66 | 8.2 |
| 20.0 | 1.41 | 1.27 | 1.14 | 0.06 | -0.16 | -0.06 | 1.47 | 1.42 | 1.44 | -0.02 | -0.06 | -0.03 | 1.265 | 0.571 | 115.70 | 7.3 |
| 20.5 | 1.25 | 1.16 | 1.14 | -0.04 | -0.05 | 0.11 | 1.78 | 1.38 | 1.36 | 0.02 | -0.14 | -0.05 | 1.245 | 0.605 | 125.75 | 7.9 |
| 21.0 | 0.92 | 1.00 | 1.03 | 0.00 | 0.09 | -0.03 | 1.63 | 1.40 | 1.50 | 0.00 | -0.05 | 0.05 | 1.179 | 0.640 | 136.12 | 8.6 |
| 21.5 | 0.89 | 0.96 | 0.99 | 0.02 | -0.01 | -0.05 | 1.44 | 1.36 | 1.40 | 0.06 | 0.02 | 0.03 | 1.148 | 0.610 | 132.90 | 7.9 |
| 22.0 | 1.02 | 0.96 | 1.17 | -0.04 | 0.06 | -0.01 | 1.54 | 1.38 | 1.43 | 0.01 | 0.04 | 0.01 | 1.191 | 0.609 | 135.79 | 7.9 |
| 22.5 | 0.85 | 0.84 | 0.92 | -0.01 | 0.00 | -0.09 | 1.41 | 1.36 | 1.48 | 0.00 | 0.01 | 0.03 | 1.125 | 0.630 | 143.76 | 8.4 |
| 23.0 | 0.79 | 0.88 | 0.72 | 0.05 | -0.06 | -0.01 | 2.02 | 1.62 | 1.68 | 0.09 | -0.06 | -0.16 | 1.170 | 0.758 | 176.66 | 11.4 |
| 23.5 | 0.43 | 0.63 | 0.60 | 0.02 | 0.01 | 0.07 | 1.93 | 1.87 | 1.72 | 0.04 | 0.07 | -0.09 | 1.113 | 0.828 | 197.14 | 13.6 |
| 24.0 | -0.23 | -0.12 | -0.28 | 0.04 | 0.01 | 0.10 | 1.44 | 1.59 | 1.43 | 0.04 | 0.00 | 0.02 | 0.805 | 0.925 | 224.95 | 21.9 |
| 24.5 | 0.28 | 0.30 | 0.20 | -0.06 | 0.06 | 0.06 | 1.03 | 1.19 | 1.18 | 0.01 | -0.01 | 0.07 | 0.841 | 0.672 | 166.80 | 12.5 |
| 25.0 | 0.24 | 0.22 | 0.24 | -0.05 | 0.00 | -0.01 | 1.07 | 1.10 | 1.02 | 0.02 | 0.00 | 0.04 | 0.813 | 0.655 | 165.87 | 12.5 |

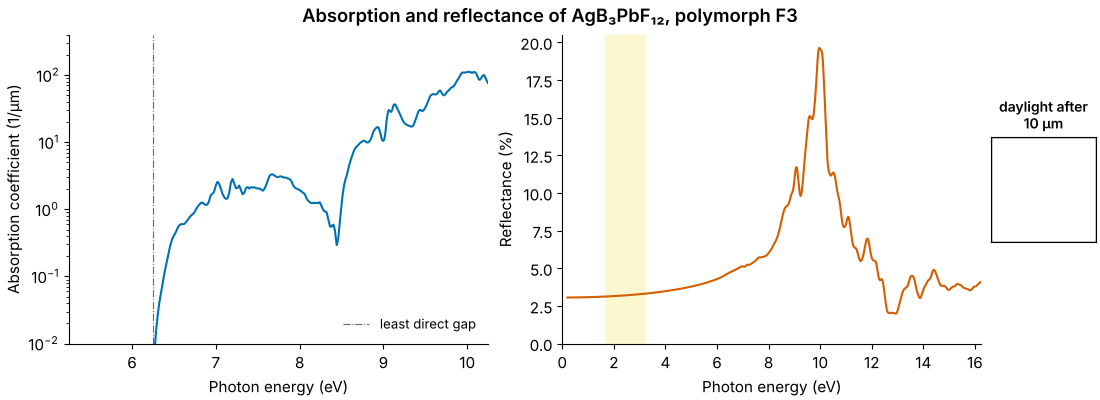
The absorption coefficient of the mean permittivity (left), and the reflectance face on as a mean over polarisations, smoothed by 0.05 eV (middle), moved up by 1.58 eV to HSE06's gap. Yellow marks the visible range. The square is the colour of daylight after 10 µm of the crystal, with no loss to reflection.

Daylight that has passed 10 µm of the crystal has the CIELAB coordinates L* 100, a* 0, b* 0, which is colourless. With no shift it has L* 100, a* 0, b* 0, which is colourless. Daylight and the eye are the CIE's standards, D65 and the observer of 1931.

These are the most prominent peaks of the mean ε₂ between bands below 16 eV, after smoothing by 0.1 eV. The shares are those of the transitions within 0.25 eV of each, by the shells on which they start and end.

| Energy (eV) | ε₂ | Largest shares |
| --- | --- | --- |
| 9.96 | 3.57 | F p → Pb p 50%, F p → F p 15% and Pb s → Pb p 10% |
| 13.56 | 0.91 | F p → Pb p 24%, F p → F p 14% and Ag d → F p 9% |
| 14.46 | 1.01 | F p → Pb p 26%, F p → F p 20% and F p → F s 10% |

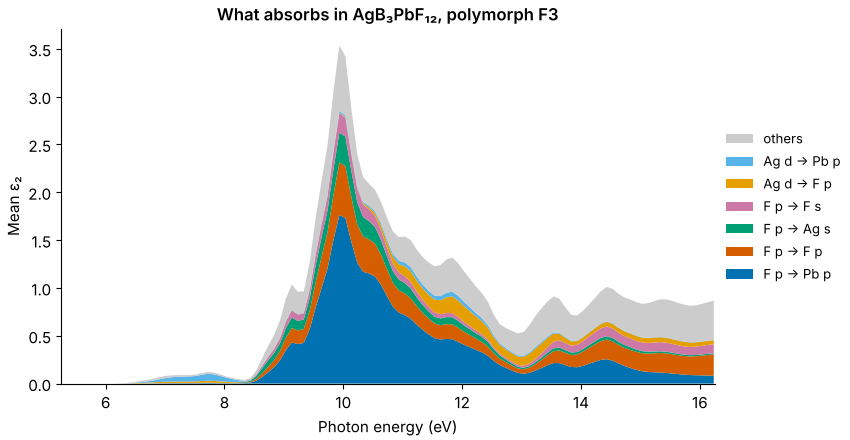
The mean ε₂, moved up by 1.58 eV to HSE06's gap, smoothed by 0.1 eV and split by the shells on which its transitions start and end. The shares are those at the coarser mesh's points, by the states' weights in the atoms' spheres.

#### Energy loss and films

A fast electron loses energy in proportion to −Im(1/ε), which peaks at a plasmon, where ε₁ passes through zero. A peak at which ε₁ stays far from zero comes from transitions between bands, and the main plasmon can lie above the range shown. Local fields, which are left out, move such peaks, and transitions above 30 eV count here only by their static part. The curve is highest near the end of its range, and isn't reliable there, since local fields can damp such a rise strongly and the calculated bands are running out.

A free-standing film of thickness d passes the share |(1 − r²) e^(iδ) / (1 − r² e^(2iδ))|² of the light, with r = (√ε − 1)/(√ε + 1) and δ = 2π √ε d/λ. The table gives it in %, for the mean permittivity.

| Wavelength (nm) | 50 nm | 200 nm | 1000 nm |
| --- | --- | --- | --- |
| 193 | 92.7 | 89.1 | 80.8 |
| 248 | 87.1 | 87.3 | 99.7 |
| 355 | 88.3 | 89.3 | 96.6 |
| 405 | 89.8 | 88.3 | 98.0 |
| 486 | 91.9 | 96.1 | 99.0 |
| 589 | 93.9 | 99.9 | 97.8 |
| 656 | 94.9 | 98.0 | 90.1 |
| 1064 | 97.8 | 88.5 | 91.5 |
| 1550 | 98.9 | 90.1 | 97.0 |
| 2500 | 99.6 | 94.7 | 97.7 |

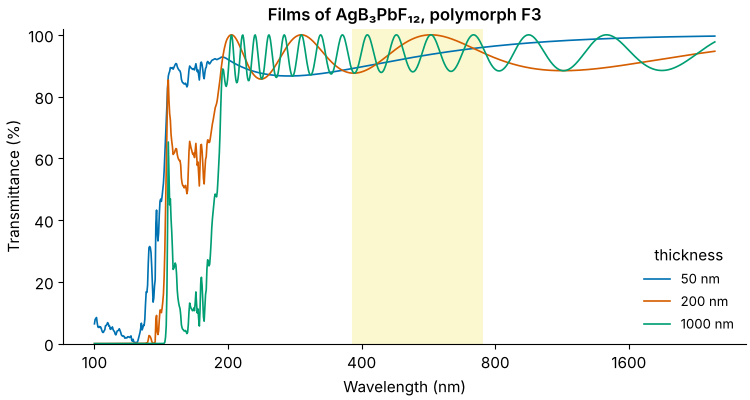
The transmittance of free-standing films of fine grains, with their interference fringes, moved up by 1.58 eV to HSE06's gap. Yellow marks the visible range.

#### Refractive index

Under the gap the principal indices are the roots of the tensor's eigenvalues, and the birefringence is the greatest less the least. The lattice's part, which lowers the index in the infrared, is left out.

| Wavelength (nm) | Least | Middle | Greatest | Mean | Birefringence |
| --- | --- | --- | --- | --- | --- |
| 248 | 1.478 | 1.483 | 1.488 | 1.483 | 0.010 |
| 355 | 1.446 | 1.449 | 1.453 | 1.449 | 0.008 |
| 405 | 1.439 | 1.443 | 1.447 | 1.443 | 0.008 |
| 486 | 1.433 | 1.437 | 1.441 | 1.437 | 0.007 |
| 589 | 1.429 | 1.432 | 1.436 | 1.433 | 0.007 |
| 656 | 1.428 | 1.430 | 1.435 | 1.431 | 0.007 |
| 1064 | 1.423 | 1.426 | 1.430 | 1.427 | 0.007 |
| 1550 | 1.422 | 1.425 | 1.429 | 1.425 | 0.007 |
| 2500 | 1.421 | 1.424 | 1.428 | 1.424 | 0.007 |
| 5000 | 1.421 | 1.424 | 1.428 | 1.424 | 0.007 |

The Abbe number is (n₅₈₉ − 1)/(n₄₈₆ − n₆₅₆) = 0.4326/0.00600 = 72. Infrared phonons and excitons, which are missing, would both lower it.

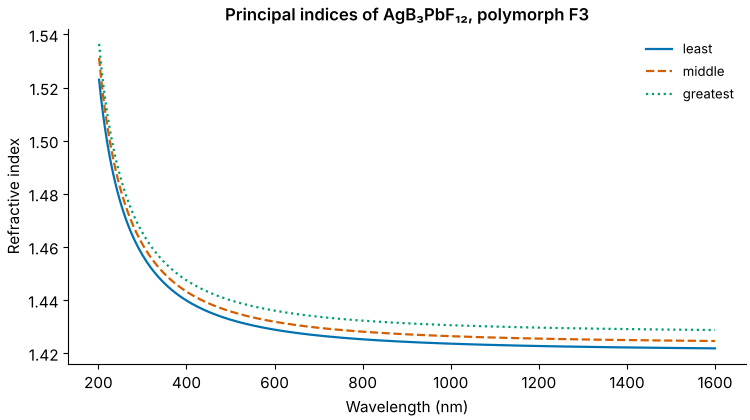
The three principal refractive indices where the crystal doesn't absorb by direct transitions, moved up by 1.58 eV to HSE06's gap. The lattice's part is left out.

Up to 4.69 eV the mean permittivity fits Sellmeier's form n² = 1.4108 + 0.6168 λ²/(λ² − 0.01335), with λ in µm, and misses by 3.8e-05 as a root mean square. From it come the group index, n − λ dn/dλ, and the dispersion of the group velocity, λ³/(2πc²) d²n/dλ². The lattice's part, which turns the dispersion negative in the infrared, is left out.

| Wavelength (nm) | Index | Group index | Dispersion (fs²/mm) |
| --- | --- | --- | --- |
| 355 | 1.449 | 1.506 | 122 |
| 405 | 1.443 | 1.484 | 98 |
| 486 | 1.437 | 1.464 | 76 |
| 589 | 1.433 | 1.450 | 59 |
| 656 | 1.431 | 1.445 | 52 |
| 1064 | 1.427 | 1.432 | 30 |
| 1550 | 1.425 | 1.428 | 20 |
| 2500 | 1.424 | 1.425 | 12 |

#### Error bars

Each value was found again from the coarser mesh's spectrum, and with the gap raised by its own error bar. Its error bar is the root of the sum of the two changes' squares. That covers the sampling of the Brillouin zone alone. The last column has each value with r²SCAN+rVV10's own gap, and so shows how much it hangs on the functional. Neither covers excitons, local fields or the lattice's motion.

|  | Finer mesh | Coarser mesh | Gap raised by its error bar | ± | With no shift |
| --- | --- | --- | --- | --- | --- |
| Mean electronic permittivity after the shift | 2.028 | 2.027 | 2.025 | 0.003 | 2.152 |
| Least principal permittivity | 2.018 | 2.018 | 2.016 | 0.003 | 2.141 |
| Greatest principal permittivity | 2.038 | 2.037 | 2.035 | 0.003 | 2.164 |
| Mean index at 589 nm | 1.4326 | 1.4324 | 1.4315 | 0.0011 | 1.4804 |
| Birefringence at 589 nm without local fields | 0.0072 | 0.0072 | 0.0071 | 0.0000 | 0.0086 |
| Abbe number | 72.1 | 72.2 | 72.7 | 0.6 | 50.2 |
| Energy at which absorption first reaches 1 per µm (eV) | 6.763 | 6.749 | 6.805 | 0.044 | 5.334 |
| Absorption 0.5 eV above the least direct gap (1/µm) | 0.92 | 0.99 | 0.93 | 0.07 | 0.69 |
| Absorption 1 eV above the least direct gap (1/µm) | 2.07 | 1.91 | 2.10 | 0.16 | 1.55 |
| Reflectance at 589 nm (%) | 3.16 | 3.16 | 3.15 | 0.01 | 3.75 |

The error bar of HSE06's gaps is the 0.0424 eV between its two meshes, and covers the mesh alone.

#### Limits

The shift rests on HSE06. Another hybrid can give another gap, which the error bars don't cover.

Local fields differ between the axes, so they can change the birefringence by far more than its error bar here. A self-consistent response to a field includes them, and this spectrum doesn't.



Further known sources of error: the limited number of empty bands.

## Carrier masses of AgB3PbF12 (F3)

The bands are VASP's, in r²SCAN, with a Hubbard U where the polymorph has one.

The values are those of state S6, which stands for the polymorph.

### The bands

The cell, in Å, is the one relaxed in r²SCAN+rVV10, with 34 atoms. Tensors below are in its Cartesian frame, directions in square brackets are the nearest short multiples of its vectors, within 8°, and k-points are fractions of its reciprocal vectors.

```
    5.0575    -0.0060    -0.0423
    0.2895     8.5138    -0.5724
    0.4100     3.3795     9.4980
```

The density was found in r²SCAN without spin–orbit coupling, in VASP, with plane waves to 500 eV on a 5×3×3 mesh. rVV10, which serves the forces, is left out.

VASP printed these iterations, with the energy, its change and the residuals:

```
       N       E                     dE             d eps       ncg     rms          rms(c)
DAV:   1    -0.364493779319E+03   -0.36449E+03   -0.61366E+00  9471   0.163E+01    0.184E+00
DAV:   2    -0.364469009872E+03    0.24769E-01   -0.45396E-01 12171   0.490E+00    0.106E+00
DAV:   3    -0.364467084075E+03    0.19258E-02   -0.14210E-01 11703   0.200E+00    0.543E-01
DAV:   4    -0.364465240678E+03    0.18434E-02   -0.11136E-02 11568   0.756E-01    0.315E-01
DAV:   5    -0.364464684407E+03    0.55627E-03   -0.66583E-03 11469   0.521E-01    0.693E-02
DAV:   6    -0.364464283824E+03    0.40058E-03   -0.55430E-04 10128   0.166E-01    0.385E-02
DAV:   7    -0.364464280058E+03    0.37659E-05   -0.17694E-04  6519   0.103E-01    0.126E-02
DAV:   8    -0.364464456267E+03   -0.17621E-03   -0.82777E-05  5331   0.788E-02    0.821E-03
DAV:   9    -0.364464450905E+03    0.53622E-05   -0.52922E-05  5115   0.594E-02
   1 F= -.36446445E+03 E0= -.36446445E+03  d E =-.127339E-34
```

Transport needs the bands' slopes within a few kT of each edge, which a uniform mesh smooths over where a valley is narrow. So the levels were found on an 8×6×4 mesh, and its spacing was then halved, up to three times, wherever a band bends sharply near an edge. That gave 132 distinct k-points, 100 of them on the uniform mesh. 10 valence and 5 conduction bands come within 1.2 eV of the edges, and BoltzTraP2 fitted each by a Fourier series that reaches 91 Å in real space. The density, the levels and the fit took 761 s on 60 CPUs (Intel Xeon).

These are the levels in eV that VASP returned at those k-points, beginning with the nearest to either edge. V1 is the highest valence level and C1 the lowest conduction level.

| k | V3 | V2 | V1 | C1 | C2 | C3 |
| --- | --- | --- | --- | --- | --- | --- |
| (0, 0.5, 0.5) | −0.2173 | −0.1216 | −0.0187 | 4.6646 | 5.2268 | 5.9138 |
| (0.25, −0.167, 0.5) | −0.2310 | −0.1000 | −0.0095 | 5.0634 | 5.5476 | 5.6380 |
| (0.375, −0.167, 0.5) | −0.2383 | −0.0858 | −0.0099 | 5.2740 | 5.4073 | 5.6493 |
| (0.375, −0.333, 0.25) | −0.2288 | −0.0856 | −0.0100 | 5.2691 | 5.3801 | 5.6517 |
| (0.375, −0.167, 0.25) | −0.2373 | −0.0847 | −0.0100 | 5.2051 | 5.4053 | 5.7246 |
| (0.375, −0.333, 0.5) | −0.2297 | −0.0865 | −0.0102 | 5.3413 | 5.4126 | 5.5517 |
| (0.25, −0.167, 0.25) | −0.2300 | −0.0969 | −0.0103 | 5.0621 | 5.5452 | 5.6841 |
| (0.25, 0, 0.5) | −0.2416 | −0.0986 | −0.0105 | 5.0566 | 5.5649 | 5.7494 |
| (0.25, −0.167, −0.25) | −0.2300 | −0.1001 | −0.0107 | 5.0286 | 5.5574 | 5.6926 |
| (0.375, 0, 0.5) | −0.2513 | −0.0843 | −0.0108 | 5.2330 | 5.4000 | 5.7660 |
| (0.375, −0.333, 0) | −0.2274 | −0.0866 | −0.0108 | 5.2163 | 5.3586 | 5.6750 |
| (0.5, 0.333, −0.25) | −0.2312 | −0.0811 | −0.0108 | 5.2903 | 5.3356 | 5.7095 |
| (0.125, 0, 0.5) | −0.2314 | −0.1148 | −0.0109 | 4.8515 | 5.5826 | 5.6368 |
| (0.125, −0.167, 0.5) | −0.2242 | −0.1157 | −0.0109 | 4.8368 | 5.4160 | 5.7939 |
| (0.5, 0.5, 0) | −0.2267 | −0.0827 | −0.0109 | 5.2556 | 5.3217 | 5.7130 |
| (0.5, 0.5, 0.25) | −0.2279 | −0.0820 | −0.0109 | 5.2957 | 5.3630 | 5.6770 |
| (0.5, 0.5, 0.5) | −0.2290 | −0.0814 | −0.0109 | 5.3562 | 5.4007 | 5.6446 |
| (0.25, −0.333, 0.5) | −0.2232 | −0.0998 | −0.0110 | 5.0532 | 5.4837 | 5.6512 |
| (0.375, −0.333, −0.25) | −0.2284 | −0.0875 | −0.0110 | 5.2581 | 5.4015 | 5.5903 |
| (0.5, 0.333, 0.5) | −0.2322 | −0.0807 | −0.0110 | 5.3365 | 5.3803 | 5.6825 |
| (0, 0, 0.5) | −0.2273 | −0.1221 | −0.0112 | 4.7688 | 5.5236 | 5.5802 |
| (0.5, 0, 0.5) | −0.2553 | −0.0789 | −0.0112 | 5.2767 | 5.3213 | 5.9051 |
| (0.5, 0.167, 0.5) | −0.2415 | −0.0795 | −0.0112 | 5.2968 | 5.3403 | 5.7891 |
| (0.25, −0.333, 0.25) | −0.2224 | −0.0982 | −0.0113 | 5.0825 | 5.4373 | 5.6841 |
| (0.25, 0, −0.25) | −0.2412 | −0.1004 | −0.0115 | 5.0290 | 5.6085 | 5.7641 |
| (0.25, −0.167, 0) | −0.2290 | −0.0969 | −0.0115 | 5.0300 | 5.5524 | 5.7040 |
| (0.375, 0.5, 0.5) | −0.2262 | −0.0858 | −0.0116 | 5.3318 | 5.4438 | 5.5283 |
| (0.375, −0.167, −0.25) | −0.2369 | −0.0879 | −0.0116 | 5.2076 | 5.4168 | 5.6864 |
| (0.375, 0.5, 0.25) | −0.2250 | −0.0858 | −0.0117 | 5.2527 | 5.4251 | 5.6437 |
| (0.375, 0.5, −0.25) | −0.2250 | −0.0865 | −0.0117 | 5.2914 | 5.3808 | 5.5469 |
| (0.375, −0.167, 0) | −0.2359 | −0.0869 | −0.0117 | 5.1604 | 5.3993 | 5.7495 |
| (0.5, 0.167, −0.25) | −0.2401 | −0.0806 | −0.0117 | 5.2719 | 5.2961 | 5.8162 |
| (0.25, 0, 0.25) | −0.2406 | −0.0954 | −0.0118 | 5.0405 | 5.6070 | 5.7489 |
| (0.375, 0.5, 0) | −0.2237 | −0.0866 | −0.0118 | 5.2305 | 5.3586 | 5.6538 |
| (0.375, 0, 0.25) | −0.2499 | −0.0841 | −0.0119 | 5.1647 | 5.4301 | 5.8291 |
| (0.5, 0.333, 0) | −0.2296 | −0.0827 | −0.0119 | 5.2505 | 5.3075 | 5.7489 |
| (0.125, 0, −0.25) | −0.2313 | −0.1138 | −0.0120 | 4.8671 | 5.5836 | 5.7184 |
| (0.25, −0.333, −0.25) | −0.2219 | −0.0991 | −0.0121 | 5.0307 | 5.4783 | 5.6334 |
| (0.5, 0.333, 0.25) | −0.2306 | −0.0821 | −0.0122 | 5.2837 | 5.3523 | 5.7210 |
| (0.125, −0.167, 0.25) | −0.2233 | −0.1125 | −0.0124 | 4.8845 | 5.4702 | 5.7438 |
| (0.25, −0.333, 0) | −0.2209 | −0.0975 | −0.0124 | 5.0569 | 5.4370 | 5.6791 |
| (0.375, 0.167, 0.5) | −0.2400 | −0.0834 | −0.0124 | 5.2418 | 5.4194 | 5.6918 |
| (0.125, −0.167, −0.25) | −0.2235 | −0.1129 | −0.0127 | 4.8407 | 5.4639 | 5.7571 |
| (0.25, 0, 0) | −0.2403 | −0.0972 | −0.0127 | 5.0171 | 5.6307 | 5.7758 |
| (0, 0.167, 0.5) | −0.2256 | −0.1222 | −0.0128 | 4.7484 | 5.3432 | 5.7866 |
| (0.375, 0, −0.25) | −0.2497 | −0.0873 | −0.0128 | 5.1803 | 5.4130 | 5.8020 |
| (0.375, 0.333, 0.5) | −0.2294 | −0.0841 | −0.0128 | 5.2826 | 5.4536 | 5.5688 |
| (0.375, 0.333, −0.25) | −0.2277 | −0.0857 | −0.0128 | 5.2444 | 5.4195 | 5.5719 |
| (0.125, 0, 0.25) | −0.2306 | −0.1101 | −0.0132 | 4.8831 | 5.5972 | 5.6985 |
| (0.5, 0, 0.25) | −0.2528 | −0.0810 | −0.0132 | 5.2563 | 5.2888 | 5.9422 |
| (0.25, 0.167, 0.5) | −0.2352 | −0.0967 | −0.0133 | 5.0539 | 5.5296 | 5.6542 |
| (0.375, 0.167, −0.25) | −0.2377 | −0.0860 | −0.0133 | 5.1941 | 5.4189 | 5.7102 |
| (0, 0, 0.25) | −0.2269 | −0.1185 | −0.0134 | 4.8073 | 5.5294 | 5.6644 |
| (0.5, 0.167, 0.25) | −0.2398 | −0.0817 | −0.0134 | 5.2637 | 5.3161 | 5.8271 |
| (0.062, −0.25, 0.5) | −0.2208 | −0.1207 | −0.0134 | 4.7475 | 5.3003 | 5.8511 |
| (0.25, 0.167, −0.25) | −0.2332 | −0.0995 | −0.0136 | 5.0411 | 5.5805 | 5.6281 |
| (0.125, 0.167, 0.5) | −0.2321 | −0.1136 | −0.0137 | 4.8360 | 5.4131 | 5.7931 |
| (0.125, −0.333, 0.5) | −0.2179 | −0.1151 | −0.0137 | 4.7937 | 5.3234 | 5.7953 |
| (0.25, 0.5, 0.25) | −0.2190 | −0.0979 | −0.0137 | 5.0574 | 5.4529 | 5.6911 |
| (0.375, 0.333, 0.25) | −0.2280 | −0.0850 | −0.0137 | 5.1989 | 5.4772 | 5.6909 |
| (0, 0.167, −0.25) | −0.2247 | −0.1208 | −0.0138 | 4.8039 | 5.4018 | 5.7318 |
| (0.125, 0.167, −0.25) | −0.2307 | −0.1147 | −0.0138 | 4.8688 | 5.4597 | 5.7610 |
| (0.25, 0.5, 0.5) | −0.2198 | −0.0978 | −0.0138 | 5.0337 | 5.4826 | 5.6173 |
| (0.375, 0, 0) | −0.2483 | −0.0871 | −0.0138 | 5.1295 | 5.4247 | 5.8657 |
| (0.375, 0.333, 0) | −0.2262 | −0.0865 | −0.0138 | 5.1763 | 5.4210 | 5.6938 |
| (0.375, 0.167, 0.25) | −0.2390 | −0.0842 | −0.0139 | 5.1659 | 5.4626 | 5.7930 |
| (0.125, −0.333, 0.25) | −0.2172 | −0.1144 | −0.0140 | 4.8665 | 5.3101 | 5.8158 |
| (0.5, 0.167, 0) | −0.2383 | −0.0829 | −0.0140 | 5.2419 | 5.2756 | 5.8516 |
| (0.25, 0.5, 0) | −0.2173 | −0.0984 | −0.0141 | 5.0747 | 5.3836 | 5.6789 |
| (0.25, 0.5, −0.25) | −0.2182 | −0.0983 | −0.0144 | 5.0498 | 5.4063 | 5.6166 |
| (0.062, −0.25, −0.375) | −0.2203 | −0.1192 | −0.0144 | 4.7418 | 5.3283 | 5.8246 |
| (0.125, 0, 0) | −0.2305 | −0.1088 | −0.0145 | 4.9012 | 5.6488 | 5.6868 |
| (0.125, −0.167, 0) | −0.2226 | −0.1094 | −0.0145 | 4.8901 | 5.5305 | 5.7072 |
| (0.25, 0.167, 0.25) | −0.2355 | −0.0949 | −0.0146 | 5.0272 | 5.6332 | 5.7116 |
| (0, 0.25, 0.5) | −0.2232 | −0.1221 | −0.0146 | 4.7235 | 5.2812 | 5.8710 |
| (0.25, 0.167, 0) | −0.2334 | −0.0977 | −0.0148 | 5.0180 | 5.6524 | 5.7129 |
| (0.375, 0.167, 0) | −0.2367 | −0.0867 | −0.0149 | 5.1357 | 5.4392 | 5.8196 |
| (0.25, 0.333, −0.25) | −0.2215 | −0.0985 | −0.0150 | 5.0612 | 5.4278 | 5.6160 |
| (0.25, 0.333, 0.5) | −0.2235 | −0.0962 | −0.0151 | 5.0411 | 5.4898 | 5.6135 |
| (0.5, 0, 0) | −0.2505 | −0.0831 | −0.0152 | 5.2412 | 5.2554 | 5.9776 |
| (0.062, −0.333, 0.5) | −0.2181 | −0.1204 | −0.0153 | 4.7205 | 5.2662 | 5.8624 |
| (0.25, 0.333, 0) | −0.2210 | −0.0984 | −0.0154 | 5.0435 | 5.4900 | 5.6816 |
| (0, 0.167, 0.25) | −0.2249 | −0.1176 | −0.0156 | 4.7711 | 5.4085 | 5.7801 |
| (0.125, −0.333, −0.25) | −0.2165 | −0.1129 | −0.0156 | 4.8076 | 5.3690 | 5.7598 |
| (0.25, 0.333, 0.25) | −0.2230 | −0.0961 | −0.0156 | 5.0270 | 5.5708 | 5.6736 |
| (0, 0.25, 0.375) | −0.2229 | −0.1202 | −0.0158 | 4.7208 | 5.3123 | 5.8569 |
| (0.125, −0.333, 0) | −0.2157 | −0.1121 | −0.0159 | 4.8822 | 5.3569 | 5.7687 |
| (0, 0.333, −0.375) | −0.2202 | −0.1228 | −0.0159 | 4.7264 | 5.2315 | 5.8967 |
| (0, 0, 0) | −0.2265 | −0.1143 | −0.0160 | 4.8510 | 5.6167 | 5.6176 |
| (0, 0.333, −0.25) | −0.2196 | −0.1226 | −0.0161 | 4.7752 | 5.2356 | 5.8809 |
| (0.125, 0.167, 0) | −0.2311 | −0.1105 | −0.0161 | 4.8878 | 5.5584 | 5.7598 |
| (0.125, 0.167, 0.25) | −0.2325 | −0.1092 | −0.0161 | 4.8526 | 5.4928 | 5.8051 |
| (0.125, 0.333, −0.25) | −0.2186 | −0.1150 | −0.0163 | 4.8526 | 5.2971 | 5.8130 |
| (0.062, −0.333, −0.375) | −0.2176 | −0.1191 | −0.0163 | 4.7177 | 5.2932 | 5.8383 |
| (0.062, 0.333, −0.375) | −0.2203 | −0.1204 | −0.0165 | 4.7479 | 5.2486 | 5.8753 |
| (0, 0.333, 0.5) | −0.2204 | −0.1219 | −0.0166 | 4.6952 | 5.2465 | 5.9084 |
| (0.062, −0.417, 0.25) | −0.2159 | −0.1202 | −0.0166 | 4.7788 | 5.2335 | 5.8918 |
| (0.062, −0.417, 0.375) | −0.2164 | −0.1202 | −0.0166 | 4.7276 | 5.2400 | 5.8853 |
| (0.125, 0.5, 0.25) | −0.2152 | −0.1136 | −0.0167 | 4.8280 | 5.3029 | 5.8328 |
| (0, 0.167, 0) | −0.2241 | −0.1159 | −0.0168 | 4.8312 | 5.4866 | 5.7074 |
| (0.125, 0.333, 0.5) | −0.2200 | −0.1128 | −0.0170 | 4.7917 | 5.3245 | 5.8189 |
| (0.125, 0.5, 0) | −0.2135 | −0.1141 | −0.0170 | 4.8891 | 5.2729 | 5.8199 |
| (0.125, 0.5, 0.5) | −0.2153 | −0.1136 | −0.0170 | 4.7662 | 5.3069 | 5.8069 |
| (0.125, 0.333, 0) | −0.2187 | −0.1131 | −0.0171 | 4.8815 | 5.3636 | 5.8349 |
| (0.062, 0.333, 0.5) | −0.2209 | −0.1192 | −0.0171 | 4.7199 | 5.2673 | 5.8900 |
| (0.062, −0.417, 0.5) | −0.2163 | −0.1199 | −0.0171 | 4.6990 | 5.2513 | 5.8721 |
| (0, 0.417, −0.25) | −0.2173 | −0.1224 | −0.0174 | 4.7523 | 5.2122 | 5.9000 |
| (0.125, 0.5, −0.25) | −0.2136 | −0.1139 | −0.0175 | 4.8158 | 5.2873 | 5.7953 |
| (0, 0.333, 0.375) | −0.2200 | −0.1204 | −0.0176 | 4.6953 | 5.2765 | 5.8832 |
| (0, 0.417, −0.375) | −0.2179 | −0.1223 | −0.0176 | 4.7002 | 5.2183 | 5.9090 |
| (0, 0.417, 0.5) | −0.2181 | −0.1217 | −0.0181 | 4.6730 | 5.2310 | 5.9126 |
| (0.062, −0.417, −0.375) | −0.2156 | −0.1191 | −0.0177 | 4.7041 | 5.2658 | 5.8543 |
| (0.062, 0.417, −0.375) | −0.2169 | −0.1200 | −0.0179 | 4.7226 | 5.2359 | 5.8786 |
| (0.062, 0.5, 0.25) | −0.2157 | −0.1193 | −0.0179 | 4.7581 | 5.2467 | 5.9004 |
| (0, 0.333, 0) | −0.2185 | −0.1198 | −0.0180 | 4.8123 | 5.2964 | 5.8384 |
| (0.125, 0.333, 0.25) | −0.2201 | −0.1107 | −0.0180 | 4.8180 | 5.3922 | 5.8428 |
| (0.062, 0.5, 0.375) | −0.2161 | −0.1192 | −0.0180 | 4.7105 | 5.2496 | 5.8932 |
| (0.062, 0.417, 0.5) | −0.2175 | −0.1193 | −0.0182 | 4.6985 | 5.2521 | 5.8891 |
| (0.062, 0.5, 0.5) | −0.2159 | −0.1195 | −0.0182 | 4.6906 | 5.2476 | 5.8817 |
| (0, 0.5, 0) | −0.2155 | −0.1218 | −0.0183 | 4.8144 | 5.2076 | 5.9204 |
| (0.062, 0.5, −0.125) | −0.2141 | −0.1197 | −0.0183 | 4.8055 | 5.2304 | 5.8659 |
| (0.062, −0.417, −0.25) | −0.2148 | −0.1185 | −0.0183 | 4.7408 | 5.2756 | 5.8388 |
| (0.062, −0.417, −0.125) | −0.2143 | −0.1184 | −0.0183 | 4.7934 | 5.2695 | 5.8365 |
| (0, 0.5, 0.125) | −0.2157 | −0.1217 | −0.0184 | 4.7876 | 5.2151 | 5.8968 |
| (0.062, 0.5, −0.375) | −0.2152 | −0.1195 | −0.0184 | 4.7060 | 5.2449 | 5.8692 |
| (0, 0.333, 0.25) | −0.2193 | −0.1189 | −0.0185 | 4.7263 | 5.3082 | 5.8496 |
| (0.062, 0.5, −0.25) | −0.2146 | −0.1196 | −0.0185 | 4.7510 | 5.2400 | 5.8615 |
| (0, 0.5, 0.25) | −0.2163 | −0.1215 | −0.0186 | 4.7313 | 5.2248 | 5.8965 |
| (0, 0.417, 0.375) | −0.2178 | −0.1208 | −0.0186 | 4.6811 | 5.2483 | 5.8990 |
| (0, 0.5, 0.375) | −0.2169 | −0.1215 | −0.0186 | 4.6830 | 5.2272 | 5.9075 |
| (0, 0.417, 0.125) | −0.2165 | −0.1204 | −0.0188 | 4.7757 | 5.2549 | 5.8699 |
| (0, 0.417, 0.25) | −0.2171 | −0.1202 | −0.0190 | 4.7211 | 5.2608 | 5.8789 |

BoltzTraP2 returned −0.0093 eV for the valence band's top and 4.6647 eV for the conduction band's bottom. Their difference is a gap of 4.674 eV, against 4.655 eV in the run that relaxed the cell, which had rVV10 and other settings. A semilocal gap is too narrow, and a hybrid functional widens it by mixing in exact exchange. In separate runs in our DFT code, the dielectric-dependent hybrid of r²SCAN made this state's gap 4.654 eV wider than r²SCAN did, so for transport the two sides were moved that much further apart. That matters only for carriers that heat excites across it, and leaves the masses as they are.

A series can swing between its points, so 40 further k-points beside the edges were calculated and kept out of the fit:

| k | V1 calculated | V1 fitted | C1 calculated | C1 fitted |
| --- | --- | --- | --- | --- |
| (−0.009, 0.159, −0.493) | −0.0126 | −0.0125 | 4.7513 | 4.7513 |
| (−0.007, 0.185, 0.461) | −0.0134 | −0.0133 | 4.7406 | 4.7406 |
| (0.024, 0.12, 0.476) | −0.0125 | −0.0124 | 4.7608 | 4.7606 |
| (0.044, 0.205, 0.398) | −0.0150 | −0.0151 | 4.7474 | 4.7472 |
| (−0.009, 0.326, 0.257) | −0.0183 | −0.0183 | 4.7250 | 4.7250 |
| (−0.007, 0.352, 0.211) | −0.0188 | −0.0187 | 4.7385 | 4.7386 |
| (0.024, 0.286, 0.226) | −0.0183 | −0.0182 | 4.7478 | 4.7481 |
| (0.044, 0.371, 0.148) | −0.0189 | −0.0188 | 4.7763 | 4.7768 |
| (−0.009, 0.326, −0.493) | −0.0162 | −0.0162 | 4.6991 | 4.6991 |
| (−0.007, 0.352, 0.461) | −0.0171 | −0.0172 | 4.6863 | 4.6863 |
| (0.024, 0.286, 0.476) | −0.0160 | −0.0160 | 4.7119 | 4.7120 |
| (0.044, 0.371, 0.398) | −0.0183 | −0.0183 | 4.6975 | 4.6975 |
| (−0.009, 0.493, 0.257) | −0.0187 | −0.0187 | 4.7265 | 4.7265 |
| (−0.007, −0.481, 0.211) | −0.0184 | −0.0184 | 4.7537 | 4.7537 |
| (0.024, 0.453, 0.226) | −0.0188 | −0.0188 | 4.7393 | 4.7394 |
| (0.044, −0.462, 0.148) | −0.0177 | −0.0177 | 4.7987 | 4.7982 |
| (−0.009, 0.493, −0.493) | −0.0186 | −0.0187 | 4.6653 | 4.6653 |
| (−0.007, −0.481, 0.461) | −0.0186 | −0.0186 | 4.6678 | 4.6679 |
| (0.024, 0.453, 0.476) | −0.0186 | −0.0186 | 4.6708 | 4.6708 |
| (0.044, −0.462, 0.398) | −0.0178 | −0.0178 | 4.6966 | 4.6966 |
| (0.116, −0.007, −0.493) | −0.0108 | −0.0109 | 4.8402 | 4.8400 |
| (0.119, 0.019, 0.461) | −0.0113 | −0.0113 | 4.8455 | 4.8454 |
| (0.149, −0.047, 0.476) | −0.0104 | −0.0105 | 4.8853 | 4.8861 |
| (0.169, 0.038, 0.398) | −0.0118 | −0.0119 | 4.9199 | 4.9216 |
| (0.116, −0.174, −0.493) | −0.0111 | −0.0111 | 4.8227 | 4.8226 |
| (0.119, −0.148, 0.461) | −0.0108 | −0.0109 | 4.8369 | 4.8371 |
| (0.149, −0.214, 0.476) | −0.0109 | −0.0110 | 4.8672 | 4.8671 |
| (0.169, −0.129, 0.398) | −0.0104 | −0.0104 | 4.9232 | 4.9246 |
| (0.241, −0.007, −0.493) | −0.0104 | −0.0104 | 5.0403 | 5.0409 |
| (0.244, 0.019, 0.461) | −0.0108 | −0.0109 | 5.0451 | 5.0455 |
| (0.274, −0.047, 0.476) | −0.0100 | −0.0100 | 5.1025 | 5.1007 |
| (0.294, 0.038, 0.398) | −0.0113 | −0.0113 | 5.1218 | 5.1191 |
| (0.241, −0.174, −0.493) | −0.0095 | −0.0096 | 5.0440 | 5.0441 |
| (0.244, −0.148, 0.461) | −0.0095 | −0.0095 | 5.0535 | 5.0535 |
| (0.274, −0.214, 0.476) | −0.0095 | −0.0095 | 5.1190 | 5.1193 |
| (0.294, −0.129, 0.398) | −0.0095 | −0.0095 | 5.1443 | 5.1412 |
| (0.366, −0.174, −0.493) | −0.0098 | −0.0098 | 5.2679 | 5.2679 |
| (0.369, −0.148, 0.461) | −0.0097 | −0.0097 | 5.2578 | 5.2572 |
| (0.399, −0.214, 0.476) | −0.0100 | −0.0099 | 5.3092 | 5.3114 |
| (0.419, −0.129, 0.398) | −0.0101 | −0.0102 | 5.2658 | 5.2723 |

Over all the bands, weighted by how near each level is to its edge, the root mean square miss is 0.3 meV. The series doesn't overshoot the calculated edges.

### Valleys and band edges

A valley is a minimum of a band's distance from the gap. Minima with a barrier of under 15 meV between them count as one valley, which is placed at a point of symmetry if it holds one, and its depth is that of its lowest point. These lie within 0.3 eV of their edge. Copies are those that symmetry makes, less any that are joined in that way, and more copies or bands hold more carriers at the same energy.

| Carriers | k | Depth (eV) | Copies | Bands |
| --- | --- | --- | --- | --- |
| holes | (0.5, 0.5, 0.5) | 0.000 | 1 | 1 |
| holes | (0.5, 0, 0.5) | 0.070 | 1 | 1 |
| holes | (0, 0.5, 0) | 0.204 | 1 | 1 |
| holes | (0, 0.5, 0.5) | 0.225 | 1 | 1 |
| electrons | (0, 0.5, 0.5) | 0.000 | 1 | 1 |

The highest valence band is 0.01 eV wide among the calculated points, and the lowest conduction band 0.69 eV.

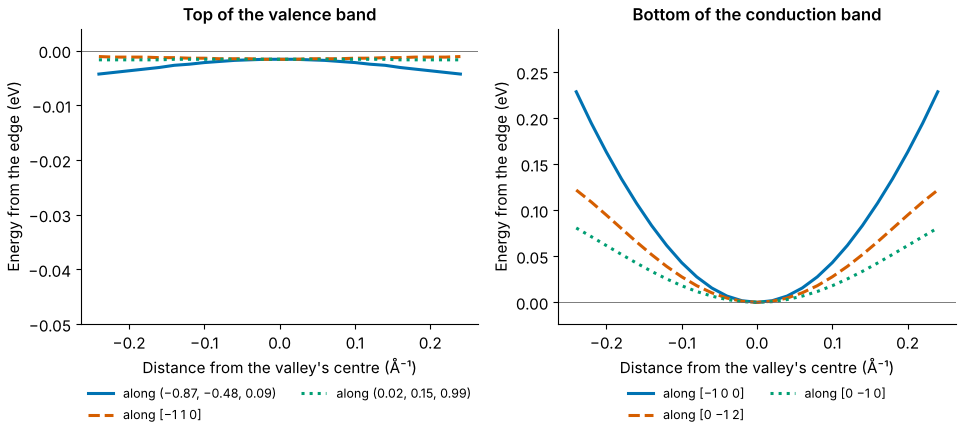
The interpolated bands of AgB3PbF12 (F3) near each edge, in r²SCAN, along the three principal axes of that side's conductivity. Thick lines are the band at the edge, and thin ones any of the next three that come into view. The two panels have their own scales.

The band at the holes' edge, in eV from that edge, through k = (0.5, 0.5, 0.5):

| Distance (Å⁻¹) | Along (−0.87, −0.48, 0.09) | Along [−1 1 0] | Along (0.02, 0.15, 0.99) |
| --- | --- | --- | --- |
| −0.24 | −0.0043 | −0.0011 | −0.0017 |
| −0.22 | −0.0040 | −0.0012 | −0.0017 |
| −0.20 | −0.0037 | −0.0012 | −0.0017 |
| −0.18 | −0.0034 | −0.0012 | −0.0017 |
| −0.16 | −0.0031 | −0.0013 | −0.0017 |
| −0.14 | −0.0027 | −0.0013 | −0.0016 |
| −0.12 | −0.0025 | −0.0014 | −0.0016 |
| −0.10 | −0.0022 | −0.0014 | −0.0016 |
| −0.08 | −0.0020 | −0.0015 | −0.0016 |
| −0.06 | −0.0018 | −0.0015 | −0.0016 |
| −0.04 | −0.0017 | −0.0015 | −0.0016 |
| −0.02 | −0.0016 | −0.0016 | −0.0016 |
| 0.00 | −0.0016 | −0.0016 | −0.0016 |
| 0.02 | −0.0016 | −0.0016 | −0.0016 |
| 0.04 | −0.0017 | −0.0015 | −0.0016 |
| 0.06 | −0.0018 | −0.0015 | −0.0016 |
| 0.08 | −0.0020 | −0.0015 | −0.0016 |
| 0.10 | −0.0022 | −0.0014 | −0.0016 |
| 0.12 | −0.0025 | −0.0014 | −0.0016 |
| 0.14 | −0.0027 | −0.0013 | −0.0016 |
| 0.16 | −0.0031 | −0.0013 | −0.0017 |
| 0.18 | −0.0034 | −0.0012 | −0.0017 |
| 0.20 | −0.0037 | −0.0012 | −0.0017 |
| 0.22 | −0.0040 | −0.0012 | −0.0017 |
| 0.24 | −0.0043 | −0.0011 | −0.0017 |

Its rise is its mean move away from the gap at ±0.04 Å⁻¹, and a parabola has m/mₑ = 3.81 eV Å² × k² over that rise. These masses are the fitted series' at this one point, and the next section's average over all the warm carriers.

| Along | Rise (meV) | Mass (mₑ) |
| --- | --- | --- |
| (−0.87, −0.48, 0.09) | 0.10 | flat |
| [−1 1 0] | −0.10 | flat |
| (0.02, 0.15, 0.99) | 0.00 | flat |

The band at the electrons' edge, in eV from that edge, through k = (0, 0.5, 0.5):

| Distance (Å⁻¹) | Along [−1 0 0] | Along [0 −1 2] | Along [0 −1 0] |
| --- | --- | --- | --- |
| −0.24 | 0.2285 | 0.1218 | 0.0806 |
| −0.22 | 0.1944 | 0.1088 | 0.0712 |
| −0.20 | 0.1630 | 0.0946 | 0.0615 |
| −0.18 | 0.1340 | 0.0800 | 0.0519 |
| −0.16 | 0.1075 | 0.0655 | 0.0425 |
| −0.14 | 0.0833 | 0.0517 | 0.0335 |
| −0.12 | 0.0617 | 0.0389 | 0.0253 |
| −0.10 | 0.0430 | 0.0276 | 0.0179 |
| −0.08 | 0.0275 | 0.0179 | 0.0116 |
| −0.06 | 0.0154 | 0.0102 | 0.0066 |
| −0.04 | 0.0067 | 0.0045 | 0.0029 |
| −0.02 | 0.0016 | 0.0010 | 0.0006 |
| 0.00 | −0.0001 | −0.0001 | −0.0001 |
| 0.02 | 0.0016 | 0.0010 | 0.0006 |
| 0.04 | 0.0067 | 0.0045 | 0.0029 |
| 0.06 | 0.0154 | 0.0102 | 0.0066 |
| 0.08 | 0.0275 | 0.0179 | 0.0116 |
| 0.10 | 0.0430 | 0.0276 | 0.0179 |
| 0.12 | 0.0617 | 0.0389 | 0.0253 |
| 0.14 | 0.0833 | 0.0517 | 0.0335 |
| 0.16 | 0.1075 | 0.0655 | 0.0425 |
| 0.18 | 0.1340 | 0.0800 | 0.0519 |
| 0.20 | 0.1630 | 0.0946 | 0.0615 |
| 0.22 | 0.1944 | 0.1088 | 0.0712 |
| 0.24 | 0.2285 | 0.1218 | 0.0806 |

Its rises and masses are found in the same way.

| Along | Rise (meV) | Mass (mₑ) |
| --- | --- | --- |
| [−1 0 0] | 6.80 | 0.90 |
| [0 −1 2] | 4.60 | 1.3 |
| [0 −1 0] | 3.00 | 2.0 |

### Effective masses

The mass that counts for conduction averages over every valley and band that the carriers occupy. With one time τ between collisions, σ = ne²τ/m, so the calculated σ/τ and n give the tensor 1/m without any knowledge of τ.

For holes at 300 K, BoltzTraP2 returned these densities and conductivities, with σ/τ in 10¹⁶ S/(m s):

| Fermi level into the band (eV) | Holes per cm³ | xx | xy | xz | yy | yz | zz |
| --- | --- | --- | --- | --- | --- | --- | --- |
| −0.330 | 1.22×10¹⁶ | 0.0001 | 0.0000 | 0.0000 | 0.0000 | 0.0000 | 0.0000 |
| −0.310 | 2.64×10¹⁶ | 0.0001 | 0.0000 | 0.0000 | 0.0001 | 0.0000 | 0.0000 |
| −0.290 | 5.72×10¹⁶ | 0.0002 | 0.0001 | 0.0000 | 0.0001 | 0.0000 | 0.0001 |
| −0.270 | 1.24×10¹⁷ | 0.0005 | 0.0002 | 0.0000 | 0.0003 | 0.0000 | 0.0001 |
| −0.250 | 2.69×10¹⁷ | 0.0011 | 0.0003 | −0.0001 | 0.0007 | −0.0001 | 0.0003 |
| −0.230 | 5.83×10¹⁷ | 0.0024 | 0.0007 | −0.0001 | 0.0015 | −0.0001 | 0.0007 |
| −0.210 | 1.26×10¹⁸ | 0.0052 | 0.0016 | −0.0003 | 0.0032 | −0.0003 | 0.0014 |
| −0.190 | 2.74×10¹⁸ | 0.0114 | 0.0034 | −0.0007 | 0.0070 | −0.0007 | 0.0031 |
| −0.170 | 5.93×10¹⁸ | 0.0246 | 0.0073 | −0.0014 | 0.0151 | −0.0014 | 0.0067 |
| −0.150 | 1.28×10¹⁹ | 0.0533 | 0.0157 | −0.0031 | 0.0326 | −0.0031 | 0.0145 |
| −0.130 | 2.77×10¹⁹ | 0.1152 | 0.0339 | −0.0067 | 0.0703 | −0.0067 | 0.0312 |
| −0.110 | 5.97×10¹⁹ | 0.2484 | 0.0726 | −0.0144 | 0.1504 | −0.0144 | 0.0667 |

Between those rows, the 1.0×10¹⁷ holes per cm³ of a net doping of 10¹⁷ have this σ/τ, in the same unit:

```
    0.000414     0.000123    -0.000024
    0.000123     0.000253    -0.000024
   -0.000024    -0.000024     0.000113
```

Dividing by ne²/mₑ = 0.2818, also in that unit, gives 1/m in 1/mₑ:

```
    0.00147     0.00044    -0.00009
    0.00044     0.00090    -0.00009
   -0.00009    -0.00009     0.00040
```

Its principal masses are over 30 along (0.88, 0.48, −0.09), over 30 along [−1 1 0] and over 30 along (0.02, 0.15, 0.99). The conductivity mass of grains side by side is their harmonic mean, 1080 mₑ, which says only that the band is flat and its carriers are localised. The Fermi level lies 0.276 eV from the edge, inside the gap, where one parabolic band of free electrons would hold 5.89×10¹⁴ per cm³. The density-of-states mass is therefore (1.00×10¹⁷/5.89×10¹⁴)^(2/3) = 30.6 mₑ.

With four different tenths of the k-points left out of the fit, though never the two at the edges, the conductivity mass is 1086, 1085, 1085 and 1086. Its largest change, 2.4 mₑ, is taken as the error from the sampling.

For electrons at 300 K, BoltzTraP2 returned these densities and conductivities, with σ/τ in 10¹⁶ S/(m s):

| Fermi level into the band (eV) | Electrons per cm³ | xx | xy | xz | yy | yz | zz |
| --- | --- | --- | --- | --- | --- | --- | --- |
| −0.210 | 1.39×10¹⁶ | 0.0409 | 0.0000 | −0.0013 | 0.0127 | 0.0003 | 0.0220 |
| −0.190 | 3.02×10¹⁶ | 0.0888 | 0.0000 | −0.0027 | 0.0275 | 0.0006 | 0.0477 |
| −0.170 | 6.54×10¹⁶ | 0.1925 | −0.0001 | −0.0059 | 0.0595 | 0.0013 | 0.1033 |
| −0.150 | 1.42×10¹⁷ | 0.4170 | −0.0002 | −0.0128 | 0.1289 | 0.0028 | 0.2238 |
| −0.130 | 3.07×10¹⁷ | 0.9029 | −0.0004 | −0.0278 | 0.2790 | 0.0061 | 0.4845 |
| −0.110 | 6.63×10¹⁷ | 1.9523 | −0.0009 | −0.0600 | 0.6029 | 0.0133 | 1.0471 |
| −0.090 | 1.43×10¹⁸ | 4.2092 | −0.0020 | −0.1293 | 1.2982 | 0.0294 | 2.2555 |
| −0.070 | 3.07×10¹⁸ | 9.0197 | −0.0045 | −0.2769 | 2.7742 | 0.0659 | 4.8246 |
| −0.050 | 6.50×10¹⁸ | 19.0891 | −0.0101 | −0.5852 | 5.8376 | 0.1525 | 10.1719 |
| −0.030 | 1.35×10¹⁹ | 39.4409 | −0.0238 | −1.2051 | 11.9213 | 0.3689 | 20.8556 |
| −0.010 | 2.68×10¹⁹ | 78.1609 | −0.0579 | −2.3731 | 23.1017 | 0.9298 | 40.7247 |
| +0.010 | 5.03×10¹⁹ | 145.6080 | −0.1425 | −4.3706 | 41.3666 | 2.3514 | 73.9130 |
| +0.030 | 8.80×10¹⁹ | 251.6100 | −0.3355 | −7.4143 | 67.0786 | 5.6224 | 122.4580 |

Between those rows, the 1.0×10¹⁷ electrons per cm³ of a net doping of 10¹⁷ have this σ/τ, in the same unit:

```
    0.2944    -0.0001    -0.0091
   -0.0001     0.0910     0.0020
   -0.0091     0.0020     0.1580
```

Dividing by ne²/mₑ = 0.2818, also in that unit, gives 1/m in 1/mₑ:

```
    1.045     0.000    -0.032
    0.000     0.323     0.007
   -0.032     0.007     0.561
```

Its principal masses are 0.96 along [1 0 0], 1.8 along [0 −1 2] and 3.1 along [0 1 0]. The conductivity mass of grains side by side is their harmonic mean, 1.56 mₑ. The Fermi level lies 0.159 eV from the edge, inside the gap, where one parabolic band of free electrons would hold 5.35×10¹⁶ per cm³. The density-of-states mass is therefore (1.00×10¹⁷/5.35×10¹⁶)^(2/3) = 1.52 mₑ.

With four different tenths of the k-points left out of the fit, though never the two at the edges, the conductivity mass is 1.560, 1.555, 1.558 and 1.556. Its largest change, 0.0044 mₑ, is taken as the error from the sampling. BoltzTraP2's four fits and sums, for both carriers, took 17 s on 4 CPUs (AMD EPYC).

Hotter carriers reach further from the edge, where a band is no longer a parabola and other valleys begin:

| Carriers | T (K) | Lightest | Middle | Heaviest | Conductivity mass | Density-of-states mass |
| --- | --- | --- | --- | --- | --- | --- |
| holes | 300 | over 30 | over 30 | over 30 | over 30 | over 30 |
| holes | 600 | over 30 | over 30 | over 30 | over 30 | 18.0 |
| holes | 900 | over 30 | over 30 | over 30 | over 30 | 13.8 |
| electrons | 300 | 0.955 | 1.79 | 3.10 | 1.56 | 1.52 |
| electrons | 600 | 1.07 | 2.97 | 5.83 | 2.08 | 1.74 |
| electrons | 900 | 1.18 | 4.59 | 9.51 | 2.56 | 1.82 |

### The undoped crystal

A band holds carriers as N = 2(m kT/2πħ²)^(3/2) levels at its edge would, with m the density-of-states mass above. Heat then excites nᵢ = √(N_c N_v) exp(−E_g/2kT) of each kind. The gap is 4.674 + 4.654 = 9.328 eV, with the correction from the dielectric-dependent hybrid of r²SCAN, and is kept at its value for atoms at rest. Hybrids differ in how much exact exchange they mix in, and so in the gap. In the calculation of this polymorph's optics, HSE06 widens it by 6.239 − 4.654 = 1.585 eV. That would multiply nᵢ at 300 K by exp((4.654 − 1.585) eV/2kT), which is about 6.0×10²⁵, and shows how uncertain nᵢ is.

| T (K) | N_c (per cm³) | N_v (per cm³) | E_g/2kT | nᵢ (per cm³) | Fermi level above the valence top (eV) |
| --- | --- | --- | --- | --- | --- |
| 300 | 4.69×10¹⁹ | 4.26×10²¹ | 180.41 | 1.99×10⁻⁵⁸ | 4.722 |
| 600 | 1.63×10²⁰ | 5.40×10²¹ | 90.21 | 6.25×10⁻¹⁹ | 4.755 |
| 900 | 3.19×10²⁰ | 6.70×10²¹ | 60.14 | 1.12×10⁻⁵ | 4.782 |

### The Hall effect

With one kind of carrier alone, a Hall measurement gives n/r in place of the carriers' density n. With one time between collisions, the factor r is 1 for a single parabolic band, and departs from it where bands are warped or where light and heavy carriers conduct together. The sums were taken on a mesh of 99×63×49. For each carrier, S is the sum of v²(−∂f/∂E) along an axis, in 1/mₑ, and A is that of the slopes times the band's curvature in the plane of two axes, in 1/mₑ². For a field along axis 3, r₃ = A₁₂/(S₁S₂), and likewise for the others. None is given where the carriers would have to move along an axis with a mass over 3, since they would hop. A time that changes with energy would raise r. The fit and these sums took 13 s on 16 CPUs (AMD EPYC).

For electrons, axes 1, 2 and 3 lie along [−1 0 0], [0 −1 2] and [0 −1 0].

| T (K) | Per cm³ | S₁ | S₂ | S₃ | A₂₃ | A₁₃ | A₁₂ | r₃ |
| --- | --- | --- | --- | --- | --- | --- | --- | --- |
| 300 | 10¹⁷ | 1.047 | 0.5588 | 0.3229 | 0.1945 | 0.3474 | 0.5986 | 1.02 |
| 300 | 10¹⁹ | 1.043 | 0.5510 | 0.3163 | 0.1885 | 0.3396 | 0.5887 | 1.02 |
| 300 | 10²⁰ | 1.013 | 0.4851 | 0.2629 | 0.1416 | 0.2767 | 0.5076 | 1.03 |
| 600 | 10¹⁷ | 0.9354 | 0.3341 | 0.1740 | 0.08651 | 0.1825 | 0.3477 | 1.11 |
| 600 | 10¹⁹ | 0.9334 | 0.3302 | 0.1714 | 0.08463 | 0.1796 | 0.3434 | 1.12 |
| 600 | 10²⁰ | 0.9166 | 0.2968 | 0.1499 | 0.06955 | 0.1560 | 0.3066 | 1.13 |
| 900 | 10¹⁷ | 0.8466 | 0.2156 | 0.1082 | 0.04736 | 0.1102 | 0.2209 | 1.21 |
| 900 | 10¹⁹ | 0.8453 | 0.2135 | 0.1070 | 0.04662 | 0.1090 | 0.2187 | 1.22 |
| 900 | 10²⁰ | 0.8335 | 0.1959 | 0.09694 | 0.04042 | 0.09796 | 0.1998 | 1.23 |

### Limits

A mass's error bar is its largest change when a tenth of the k-points is left out of the fit. That covers the sampling alone, and not the functional or the model. Along [0 1 0] the electrons' mass is over 3, so their motion that way would be by hopping, and band transport's values along it aren't to be believed. Spin–orbit coupling is left out of S6, though heavy elements make up much of a band edge in the run that relaxed the cell, so that side's mass is uncertain. No Boltzmann mobility is given for holes. The holes' conductivity mass is over 3 electron masses, so they would go only about an atomic spacing between collisions, and band transport doesn't describe them. No Boltzmann mobility is given for electrons. It would need the static permittivity and the elastic constants of this cell from DFT. Whether the crystal can be doped is a question for its defects.

## Thermoelectric transport in AgB3PbF12 (F3)

The bands are VASP's, in r²SCAN, with a Hubbard U where the polymorph has one.

The values are those of state S6, which stands for the polymorph. The bands, and any rates of scattering, are those of the calculation of the carriers.

### From the bands alone

The Seebeck coefficient S is the mean entropy that a carrier takes with it, over its charge. It depends on how the time between collisions changes with energy, and not on its size, so with few carriers, all of one kind, the bands nearly settle it. Rigid bands are filled to each doping. Two simple models show how much it hangs on the scattering: one time for all carriers, and a rate in proportion to the density of states, as sound waves give. σ/τ is the conductivity for each second of that one time. A mean S is tr(σS)/tr σ, in which each direction counts by its conductivity, so off-diagonal terms can put it outside the three entries shown. The second model's rate can turn the sign of S, which is that model's doing and no prediction. Where heat excites about as many carriers as the doping gives, electrons and holes cancel in S, which then hangs on the gap and on the ratio of their times.

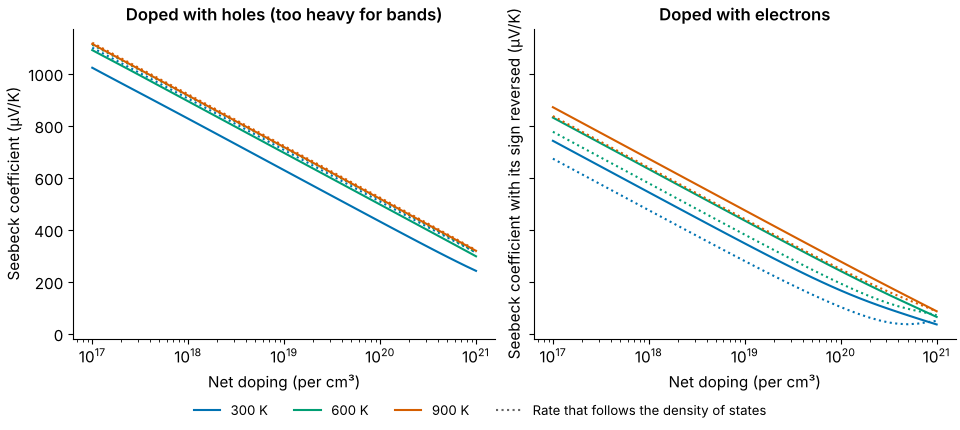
The Seebeck coefficient of AgB3PbF12 (F3) from its bands alone, for grains side by side. Solid lines give every carrier the same time between collisions, and dotted ones a rate of scattering in proportion to the density of states. Where the carriers are too heavy for bands, the values are only formal.

With holes, which are too heavy for band transport, so that these are formal values, BoltzTraP2's sums give the following, with S in μV/K:

| T (K) | Net doping per cm³ | Fermi level into the band (eV) | S xx | S yy | S zz | Mean S | Mean S in the second model | σ/τ (S/(m s)) |
| --- | --- | --- | --- | --- | --- | --- | --- | --- |
| 300 | 10¹⁷ | −0.276 | +1121 | +938 | +956 | +1023 | +1100 | 2.60×10¹² |
| 300 | 3×10¹⁷ | −0.247 | +1026 | +846 | +861 | +929 | +1006 | 7.81×10¹² |
| 300 | 10¹⁸ | −0.216 | +924 | +745 | +757 | +827 | +904 | 2.61×10¹³ |
| 300 | 3×10¹⁸ | −0.188 | +829 | +651 | +663 | +732 | +810 | 7.83×10¹³ |
| 300 | 10¹⁹ | −0.156 | +725 | +547 | +559 | +629 | +706 | 2.61×10¹⁴ |
| 300 | 3×10¹⁹ | −0.128 | +631 | +452 | +464 | +534 | +612 | 7.81×10¹⁴ |
| 300 | 10²⁰ | −0.096 | +528 | +347 | +360 | +431 | +508 | 2.59×10¹⁵ |
| 300 | 3×10²⁰ | −0.067 | +434 | +250 | +263 | +338 | +414 | 7.65×10¹⁵ |
| 300 | 10²¹ | −0.032 | +334 | +137 | +155 | +242 | +312 | 2.43×10¹⁶ |
| 600 | 10¹⁷ | −0.563 | +1097 | +1113 | +998 | +1090 | +1111 | 3.04×10¹² |
| 600 | 3×10¹⁷ | −0.507 | +1003 | +1023 | +904 | +997 | +1017 | 9.12×10¹² |
| 600 | 10¹⁸ | −0.444 | +899 | +920 | +800 | +894 | +914 | 3.04×10¹³ |
| 600 | 3×10¹⁸ | −0.388 | +804 | +825 | +706 | +799 | +819 | 9.12×10¹³ |
| 600 | 10¹⁹ | −0.325 | +700 | +721 | +602 | +695 | +715 | 3.04×10¹⁴ |
| 600 | 3×10¹⁹ | −0.268 | +606 | +627 | +507 | +600 | +620 | 9.13×10¹⁴ |
| 600 | 10²⁰ | −0.206 | +501 | +525 | +403 | +497 | +516 | 3.05×10¹⁵ |
| 600 | 3×10²⁰ | −0.147 | +405 | +434 | +308 | +402 | +420 | 9.19×10¹⁵ |
| 600 | 10²¹ | −0.079 | +295 | +345 | +203 | +298 | +312 | 3.12×10¹⁶ |
| 900 | 10¹⁷ | −0.862 | +1094 | +1184 | +1020 | +1114 | +1119 | 3.41×10¹² |
| 900 | 3×10¹⁷ | −0.777 | +999 | +1089 | +926 | +1019 | +1024 | 1.02×10¹³ |
| 900 | 10¹⁸ | −0.683 | +895 | +985 | +822 | +916 | +920 | 3.42×10¹³ |
| 900 | 3×10¹⁸ | −0.598 | +801 | +891 | +727 | +821 | +826 | 1.02×10¹⁴ |
| 900 | 10¹⁹ | −0.505 | +697 | +787 | +623 | +717 | +722 | 3.42×10¹⁴ |
| 900 | 3×10¹⁹ | −0.419 | +602 | +692 | +529 | +623 | +627 | 1.03×10¹⁵ |
| 900 | 10²⁰ | −0.325 | +498 | +589 | +425 | +519 | +523 | 3.42×10¹⁵ |
| 900 | 3×10²⁰ | −0.238 | +402 | +495 | +330 | +424 | +428 | 1.03×10¹⁶ |
| 900 | 10²¹ | −0.139 | +295 | +393 | +224 | +319 | +321 | 3.49×10¹⁶ |

With four different tenths of the k-points left out of the fit, the mean S at 300 K and 10¹⁹ holes per cm³ is +628.8, +628.7, +628.8 and +628.7.

With electrons, BoltzTraP2's sums give the following, with S in μV/K:

| T (K) | Net doping per cm³ | Fermi level into the band (eV) | S xx | S yy | S zz | Mean S | Mean S in the second model | σ/τ (S/(m s)) |
| --- | --- | --- | --- | --- | --- | --- | --- | --- |
| 300 | 10¹⁷ | −0.159 | −758 | −715 | −726 | −742 | −673 | 1.81×10¹⁵ |
| 300 | 3×10¹⁷ | −0.131 | −664 | −620 | −632 | −647 | −578 | 5.43×10¹⁵ |
| 300 | 10¹⁸ | −0.099 | −560 | −517 | −528 | −544 | −475 | 1.81×10¹⁶ |
| 300 | 3×10¹⁸ | −0.071 | −466 | −422 | −434 | −449 | −381 | 5.42×10¹⁶ |
| 300 | 10¹⁹ | −0.038 | −364 | −319 | −331 | −347 | −279 | 1.79×10¹⁷ |
| 300 | 3×10¹⁹ | −0.006 | −274 | −227 | −239 | −257 | −190 | 5.28×10¹⁷ |
| 300 | 10²⁰ | +0.035 | −186 | −131 | −144 | −166 | −103 | 1.65×10¹⁸ |
| 300 | 3×10²⁰ | +0.087 | −120 | −49 | −61 | −98 | −45 | 4.24×10¹⁸ |
| 300 | 10²¹ | +0.177 | −53 | +50 | +48 | −36 | −49 | 9.54×10¹⁸ |
| 600 | 10¹⁷ | −0.382 | −856 | −777 | −787 | −831 | −777 | 1.36×10¹⁵ |
| 600 | 3×10¹⁷ | −0.325 | −762 | −683 | −693 | −736 | −682 | 4.07×10¹⁵ |
| 600 | 10¹⁸ | −0.263 | −658 | −579 | −589 | −633 | −578 | 1.36×10¹⁶ |
| 600 | 3×10¹⁸ | −0.206 | −563 | −485 | −494 | −538 | −484 | 4.06×10¹⁶ |
| 600 | 10¹⁹ | −0.143 | −460 | −381 | −390 | −435 | −381 | 1.35×10¹⁷ |
| 600 | 3×10¹⁹ | −0.085 | −366 | −286 | −296 | −341 | −289 | 4.00×10¹⁷ |
| 600 | 10²⁰ | −0.016 | −266 | −183 | −192 | −241 | −193 | 1.28×10¹⁸ |
| 600 | 3×10²⁰ | +0.057 | −178 | −87 | −95 | −154 | −120 | 3.47×10¹⁸ |
| 600 | 10²¹ | +0.175 | −81 | +27 | +27 | −65 | −71 | 8.74×10¹⁸ |
| 900 | 10¹⁷ | −0.626 | −892 | −814 | −816 | −871 | −837 | 1.10×10¹⁵ |
| 900 | 3×10¹⁷ | −0.541 | −797 | −720 | −721 | −776 | −742 | 3.30×10¹⁵ |
| 900 | 10¹⁸ | −0.447 | −694 | −617 | −617 | −673 | −639 | 1.10×10¹⁶ |
| 900 | 3×10¹⁸ | −0.362 | −599 | −522 | −523 | −578 | −544 | 3.29×10¹⁶ |
| 900 | 10¹⁹ | −0.268 | −495 | −418 | −419 | −474 | −441 | 1.10×10¹⁷ |
| 900 | 3×10¹⁹ | −0.181 | −401 | −324 | −324 | −380 | −347 | 3.26×10¹⁷ |
| 900 | 10²⁰ | −0.083 | −298 | −220 | −219 | −277 | −248 | 1.06×10¹⁸ |
| 900 | 3×10²⁰ | +0.017 | −204 | −126 | −120 | −185 | −165 | 2.95×10¹⁸ |
| 900 | 10²¹ | +0.164 | −97 | −48 | −7 | −86 | −86 | 7.90×10¹⁸ |

With four different tenths of the k-points left out of the fit, the mean S at 300 K and 10¹⁹ electrons per cm³ is −347.5, −347.0, −347.5 and −347.2.

### Limits

The error bar on a Seebeck coefficient from the bands alone is its largest change when a tenth of the k-points is left out of the fit. That covers the sampling alone, and not the functional or the model. Along [0 1 0] the electrons' mass is over 3, so their motion that way would be by hopping, and band transport's values along it aren't to be believed. Spin–orbit coupling is left out of S6, though heavy elements make up much of a band edge in the run that relaxed the cell, so that side's mass is uncertain. No power factor is given for holes. The holes' conductivity mass is over 3 electron masses, so they would go only about an atomic spacing between collisions, and band transport doesn't describe them. No power factor is given for electrons. It would need the static permittivity and the elastic constants of this cell from DFT. The holes are so heavy that they may hop, and the Seebeck coefficient of a band then doesn't apply. The bands are taken as rigid, and as they are at 0 K. Whether the crystal can be doped so far, or survives these temperatures, isn't decided here.
